# Simulated properties of Rb3Li2Tl2Ag2Sb9O27, polymorph S29

The nominal charges in Rb3Li2Tl2Ag2Sb9O27 are Rb +1, Li +1, Tl +1, Ag +1, Sb +5 and O -2. A structure search gave the polymorphs and their orderings their names. “The learned potential” is the interatomic potential of that search. Our DFT code, like VASP, is a plane-wave DFT code. These logs supplement a report on the compound, whose other calculations supply the inputs that aren't derived here.

S29, an ordered state, as relaxed in r²SCAN+rVV10 with no U, in fractional coordinates:
P1; a 8.122, b 9.103, c 9.641, α 71.5, β 88.4, γ 68.2
Rb 0.522 0.799 0.036
Rb 0.510 0.187 0.030
Rb 0.772 0.313 0.283
Li 0.007 0.960 0.647
Li 0.353 0.820 0.691
Tl 0.870 0.593 0.333
Tl 0.860 0.934 0.314
Ag 0.230 0.212 0.692
Ag 0.165 0.550 0.676
Sb 0.039 0.002 0.978
Sb 0.313 0.781 0.370
Sb 0.684 0.552 0.675
Sb 0.028 0.337 0.987
Sb 0.298 0.117 0.370
Sb 0.680 0.891 0.670
Sb 0.043 0.669 0.978
Sb 0.317 0.448 0.361
Sb 0.679 0.226 0.672
O 0.763 0.070 0.549
O 0.157 0.967 0.451
O 0.159 0.892 0.182
O 0.195 0.808 0.911
O 0.595 0.713 0.790
O 0.434 0.675 0.572
O 0.461 0.590 0.301
O 0.881 0.541 0.038
O 0.925 0.440 0.780
O 0.757 0.406 0.547
O 0.158 0.316 0.436
O 0.136 0.231 0.191
O 0.196 0.135 0.933
O 0.601 0.043 0.791
O 0.428 0.003 0.572
O 0.447 0.930 0.299
O 0.888 0.866 0.036
O 0.930 0.779 0.770
O 0.758 0.737 0.550
O 0.161 0.642 0.431
O 0.161 0.564 0.178
O 0.192 0.464 0.928
O 0.602 0.375 0.792
O 0.439 0.338 0.561
O 0.452 0.250 0.299
O 0.880 0.196 0.037
O 0.929 0.105 0.770
Rb has 7 or 9 O at 2.66–3.25 Å (uncounted ones from 3.33); Li has 3 or 4 O at 1.94–2.22 Å; Tl has 6 or 7 O at 2.62–3.02 Å; Ag has 4 O at 2.24–2.63 Å; Sb has 6 O at 1.94–2.07 Å.
By those neighbours, the Rb polyhedra share edges and faces with one another and form chains; no two Li share an anion; the Tl polyhedra share edges with one another and form isolated groups; no two Ag share an anion; the Sb polyhedra share corners and edges with one another and form sheets. All the bonds between cations and anions together form a three-dimensional network.

A calculation below may use another cell or other axes, or relax the structure again.

## Charges and bonding of Rb3Li2Tl2Ag2Sb9O27 in polymorph S29

It is one ordered structure, in space group P1.

Bader's analysis divides space at the surfaces across which the electron density has no gradient, so that each nucleus has a basin. The basins were found in the density of all electrons, rebuilt from the projector-augmented waves, with the weights of Yu and Trinkle in critic2. The smooth valence density was then added up in them, since a grid can't resolve the cusps at the nuclei.

The cell has 45 atoms, and these vectors in Å, which fix the axes x, y and z and all fractional coordinates: a₁ = (8.1221, 0.0011, -0.0021); a₂ = (3.3840, 8.4505, 0.0010); a₃ = (0.2698, 3.1793, 9.0976). The density is that of r²SCAN+rVV10 in VASP at 600 eV, on a 3×2×2 mesh of k-points, and is tabulated on a grid of 144×160×162 points.

```
       N       E                     dE             d eps       ncg     rms          rms(c)
DAV:   1     0.155877699987E+05    0.15588E+05   -0.64913E+04  6240   0.157E+04
DAV:   2     0.653190144364E+04   -0.90559E+04   -0.78691E+04  4232   0.267E+03
DAV:   3     0.173021972291E+04   -0.48017E+04   -0.44780E+04  4904   0.896E+02
DAV:   4     0.571771687674E+02   -0.16730E+04   -0.15588E+04  7112   0.727E+02
DAV:   5    -0.485154442921E+03   -0.54233E+03   -0.49070E+03  7520   0.597E+02
DAV:   6    -0.705938358741E+03   -0.22078E+03   -0.20322E+03  7600   0.436E+02    0.108E+03
DAV:   7    -0.654384554831E+03    0.51554E+02   -0.88694E+02  7672   0.287E+02    0.418E+02
DAV:   8    -0.662603966361E+03   -0.82194E+01   -0.21810E+02  7424   0.147E+02    0.262E+02
DAV:   9    -0.645817797513E+03    0.16786E+02   -0.98331E+01  7680   0.119E+02    0.716E+01
DAV:  10    -0.649021521261E+03   -0.32037E+01   -0.79156E+01  7680   0.945E+01    0.777E+01
DAV:  11    -0.655325144776E+03   -0.63036E+01   -0.30375E+01  7624   0.388E+01    0.143E+02
DAV:  12    -0.649445650551E+03    0.58795E+01   -0.19975E+01  6344   0.689E+01    0.141E+02
DAV:  13    -0.650058549439E+03   -0.61290E+00   -0.13608E+01  7584   0.274E+01    0.152E+02
DAV:  14    -0.650667893412E+03   -0.60934E+00   -0.44808E+00  7528   0.145E+01    0.165E+02
DAV:  15    -0.650493863318E+03    0.17403E+00   -0.14064E+00  7064   0.141E+01    0.173E+02
DAV:  16    -0.650210326492E+03    0.28354E+00   -0.96284E-01  7560   0.100E+01    0.154E+02
DAV:  17    -0.650110650617E+03    0.99676E-01   -0.10770E+00  7048   0.118E+01    0.112E+02
DAV:  18    -0.650130058478E+03   -0.19408E-01   -0.39760E-01  7496   0.762E+00    0.107E+02
DAV:  19    -0.650118529961E+03    0.11529E-01   -0.14044E-01  7664   0.276E+00    0.876E+01
DAV:  20    -0.650072052282E+03    0.46478E-01   -0.67368E-02  7472   0.222E+00    0.575E+01
DAV:  21    -0.650059238499E+03    0.12814E-01   -0.21084E-02  7328   0.147E+00    0.491E+01
DAV:  22    -0.650053956904E+03    0.52816E-02   -0.10678E-02  6984   0.156E+00    0.427E+01
DAV:  23    -0.650035129336E+03    0.18828E-01   -0.42475E-02  7424   0.228E+00    0.217E+01
DAV:  24    -0.650036115051E+03   -0.98571E-03   -0.21642E-02  7680   0.827E-01    0.194E+01
DAV:  25    -0.650037528684E+03   -0.14136E-02   -0.49580E-03  7656   0.403E-01    0.202E+01
DAV:  26    -0.650035944333E+03    0.15844E-02   -0.29375E-03  7680   0.349E-01    0.189E+01
DAV:  27    -0.650035629240E+03    0.31509E-03   -0.22354E-02  7056   0.147E+00    0.612E+00
DAV:  28    -0.650036759946E+03   -0.11307E-02   -0.21609E-02  7416   0.893E-01    0.690E-01
DAV:  29    -0.650037672074E+03   -0.91213E-03   -0.10267E-02  7544   0.463E-01    0.101E+00
DAV:  30    -0.650039102865E+03   -0.14308E-02   -0.85828E-03  6480   0.324E-01    0.406E+00
DAV:  31    -0.650040804072E+03   -0.17012E-02   -0.73270E-03  6688   0.412E-01    0.639E+00
DAV:  32    -0.650041002458E+03   -0.19839E-03   -0.44201E-03  6384   0.253E-01    0.724E+00
DAV:  33    -0.650039606394E+03    0.13961E-02   -0.22182E-03  6112   0.317E-01    0.558E+00
DAV:  34    -0.650038856218E+03    0.75018E-03   -0.16590E-03  5832   0.413E-01    0.413E+00
DAV:  35    -0.650039206957E+03   -0.35074E-03   -0.18252E-03  6520   0.400E-01    0.400E+00
DAV:  36    -0.650039169394E+03    0.37563E-04   -0.56368E-04  6464   0.206E-01    0.393E+00
DAV:  37    -0.650038797488E+03    0.37191E-03   -0.35520E-04  5216   0.217E-01    0.308E+00
DAV:  38    -0.650038267221E+03    0.53027E-03   -0.28328E-03  6376   0.457E-01    0.697E-01
DAV:  39    -0.650038374275E+03   -0.10705E-03   -0.10205E-03  6120   0.214E-01    0.245E-01
DAV:  40    -0.650038421856E+03   -0.47581E-04   -0.44484E-04  5264   0.138E-01    0.672E-01
DAV:  41    -0.650038419539E+03    0.23167E-05   -0.20200E-04  4584   0.133E-01    0.324E-01
DAV:  42    -0.650038368123E+03    0.51416E-04   -0.46192E-05  2984   0.217E-01    0.169E-01
DAV:  43    -0.650038361235E+03    0.68879E-05   -0.18474E-04  4912   0.231E-01    0.132E-01
DAV:  44    -0.650038379586E+03   -0.18351E-04   -0.18151E-04  5064   0.106E-01    0.146E-01
DAV:  45    -0.650038381286E+03   -0.16999E-05   -0.19042E-05  2712   0.526E-02
   1 F= -.65003838E+03 E0= -.65003838E+03  d E =-.756308E-24
```

This is critic2's table, with the atoms in order of atomic number. Volumes are in bohr³, each of 0.14818 Å³. The last column has the valence electrons in each basin, and the columns cp, ncp and mult, which label the sites, aren't used. Nor are Pop and Lap, the sums of the whole density and its Laplacian, which the cusps spoil.

```
* Integrated atomic properties
# Integrable properties 1 to 4
# Id   cp   ncp   Name  Z   mult     Volume            Pop             Lap          electrons
  1    1    1      Li   3   --   2.32884907E+01  2.10110114E+00 -3.55246320E-01  2.10103913E+00
  2    2    2      Li   3   --   2.38901539E+01  2.10082020E+00 -2.64330779E+00  2.09980611E+00
  3    3    3      O    8   --   9.15612646E+01  9.37664160E+00  8.08561641E-01  7.30566018E+00
  4    4    4      O    8   --   1.07242688E+02  9.31601446E+00 -1.37343738E+00  7.31702019E+00
  5    5    5      O    8   --   8.65737819E+01  9.28963150E+00 -3.79113827E-01  7.29894124E+00
  6    6    6      O    8   --   1.17536928E+02  9.28967497E+00 -4.20022052E-01  7.29842697E+00
  7    7    7      O    8   --   1.03954111E+02  9.31458689E+00  9.78855303E-01  7.29519987E+00
  8    8    8      O    8   --   9.01816286E+01  9.29501355E+00  2.91340475E+00  7.31150027E+00
  9    9    9      O    8   --   1.00050690E+02  9.25595010E+00  7.97219418E+00  7.26803878E+00
  10   10   10     O    8   --   9.83771436E+01  9.26364804E+00  8.00685139E+00  7.26423947E+00
  11   11   11     O    8   --   8.54440852E+01  9.24100639E+00  5.89698054E-01  7.25212951E+00
  12   12   12     O    8   --   9.32719959E+01  9.27126207E+00 -2.52322228E+00  7.25503301E+00
  13   13   13     O    8   --   8.87031596E+01  9.21847818E+00  9.24107632E-01  7.23405488E+00
  14   14   14     O    8   --   9.14203032E+01  9.30855142E+00 -9.29153497E-01  7.30550404E+00
  15   15   15     O    8   --   8.79986626E+01  9.26391256E+00  6.11523458E-01  7.23940406E+00
  16   16   16     O    8   --   9.21909151E+01  9.24815472E+00 -7.10284340E-01  7.25301072E+00
  17   17   17     O    8   --   8.76330853E+01  9.29536723E+00 -1.54094206E-01  7.30656303E+00
  18   18   18     O    8   --   1.00458687E+02  9.23691356E+00 -1.20013277E+00  7.25558125E+00
  19   19   19     O    8   --   9.49765662E+01  9.25127072E+00 -6.73330405E+00  7.25342098E+00
  20   20   20     O    8   --   8.87588679E+01  9.29736474E+00  3.62401653E-01  7.30731513E+00
  21   21   21     O    8   --   8.88451744E+01  9.31364193E+00  2.79675644E+00  7.25036210E+00
  22   22   22     O    8   --   7.95352863E+01  9.24528296E+00  1.50507255E+01  7.23658140E+00
  23   23   23     O    8   --   9.30959521E+01  9.31230837E+00  1.91778868E-01  7.29650714E+00
  24   24   24     O    8   --   9.63255822E+01  9.21765575E+00  4.56271492E+00  7.23217124E+00
  25   25   25     O    8   --   1.04433294E+02  9.23577005E+00  1.55988625E+00  7.24012946E+00
  26   26   26     O    8   --   8.26768834E+01  9.28960526E+00 -3.05751222E-02  7.26049242E+00
  27   27   27     O    8   --   1.00671008E+02  9.26596451E+00 -2.55486885E+00  7.27345504E+00
  28   28   28     O    8   --   9.71666839E+01  9.27023006E+00  8.07819943E+00  7.26064340E+00
  29   29   29     O    8   --   9.30212296E+01  9.30111394E+00 -3.42767850E+00  7.31023525E+00
  30   30   30     Rb   37  --   1.61377128E+02  3.75288418E+01  2.23702339E+00  8.12844761E+00
  31   31   31     Rb   37  --   1.60358930E+02  3.51140229E+01  3.83526573E+00  8.12734216E+00
  32   32   32     Rb   37  --   1.55321659E+02  3.87828640E+01 -3.95245162E+00  8.14805374E+00
  33   33   33     Ag   47  --   1.30291971E+02  5.20648756E+01  3.23045998E+00  1.83390013E+01
  34   34   34     Ag   47  --   1.30818842E+02  4.48125696E+01  1.00148520E+00  1.83371821E+01
  35   35   35     Sb   51  --   6.21395328E+01  4.63221943E+01 -2.27910979E+00  1.19919937E+01
  36   36   36     Sb   51  --   6.21698385E+01  6.07690781E+01 -1.87312955E+01  1.19924242E+01
  37   37   37     Sb   51  --   6.29008065E+01  4.63407561E+01 -1.21268487E+00  1.19818631E+01
  38   38   38     Sb   51  --   6.23065122E+01  5.40722835E+01 -1.51185412E+01  1.19848153E+01
  39   39   39     Sb   51  --   6.25590327E+01  5.01738638E+01 -2.14035339E+00  1.19834760E+01
  40   40   40     Sb   51  --   6.35978815E+01  4.64477185E+01 -6.40737171E-01  1.20111452E+01
  41   41   41     Sb   51  --   6.27015378E+01  4.63827350E+01 -3.03433055E+00  1.19753270E+01
  42   42   42     Sb   51  --   6.20197654E+01  4.62977609E+01 -3.98407577E+00  1.19785037E+01
  43   43   43     Sb   51  --   6.28154530E+01  5.05170263E+01 -2.63499375E+00  1.20003874E+01
  44   44   44     Tl   81  --   1.59920547E+02  8.17247932E+01  2.86792823E+01  1.42096742E+01
  45   45   45     Tl   81  --   1.62691458E+02  7.95519182E+01 -1.72281615E+01  1.42278964E+01
------------------------------------------------------------------------------------------------
  Sum                            4.21327520E+03  1.07159024E+03  8.70770123E-12  3.97999999E+02
```

critic2 took 15.3 s, reading the grids included, with 16 threads (AMD EPYC).

The basins hold 398.000 of the cell's 398 valence electrons, and fill 624.34 of its 624.34 Å³. An atom's charge is the valence count that the calculation gives it, less the electrons N in its basin. Its radius is that of a sphere of the basin's volume.

| Site | Atoms | Fractional position | Valence | N | Charge (e) | Volume (Å³) | Radius (Å) |
| --- | --- | --- | --- | --- | --- | --- | --- |
| Rb1 | 1 | 0.522 0.799 0.036 | 9 | 8.128 | +0.872 | 23.91 | 1.79 |
| Rb2 | 1 | 0.510 0.187 0.030 | 9 | 8.127 | +0.873 | 23.76 | 1.78 |
| Rb3 | 1 | 0.772 0.313 0.283 | 9 | 8.148 | +0.852 | 23.02 | 1.76 |
| Li1 | 1 | 0.007 0.960 0.647 | 3 | 2.101 | +0.899 | 3.45 | 0.94 |
| Li2 | 1 | 0.353 0.820 0.691 | 3 | 2.100 | +0.900 | 3.54 | 0.95 |
| Tl1 | 1 | 0.870 0.593 0.333 | 15 | 14.210 | +0.790 | 23.70 | 1.78 |
| Tl2 | 1 | 0.860 0.934 0.314 | 15 | 14.228 | +0.772 | 24.11 | 1.79 |
| Ag1 | 1 | 0.230 0.212 0.692 | 19 | 18.339 | +0.661 | 19.31 | 1.66 |
| Ag2 | 1 | 0.165 0.550 0.676 | 19 | 18.337 | +0.663 | 19.39 | 1.67 |
| Sb1 | 1 | 0.039 0.002 0.978 | 15 | 11.992 | +3.008 | 9.21 | 1.30 |
| Sb2 | 1 | 0.313 0.781 0.370 | 15 | 11.992 | +3.008 | 9.21 | 1.30 |
| Sb3 | 1 | 0.684 0.552 0.675 | 15 | 11.982 | +3.018 | 9.32 | 1.31 |
| Sb4 | 1 | 0.028 0.337 0.987 | 15 | 11.985 | +3.015 | 9.23 | 1.30 |
| Sb5 | 1 | 0.298 0.117 0.370 | 15 | 11.983 | +3.017 | 9.27 | 1.30 |
| Sb6 | 1 | 0.680 0.891 0.670 | 15 | 12.011 | +2.989 | 9.42 | 1.31 |
| Sb7 | 1 | 0.043 0.669 0.978 | 15 | 11.975 | +3.025 | 9.29 | 1.30 |
| Sb8 | 1 | 0.317 0.448 0.361 | 15 | 11.979 | +3.021 | 9.19 | 1.30 |
| Sb9 | 1 | 0.679 0.226 0.672 | 15 | 12.000 | +3.000 | 9.31 | 1.30 |
| O1 | 1 | 0.763 0.070 0.549 | 6 | 7.306 | -1.306 | 13.57 | 1.48 |
| O2 | 1 | 0.157 0.967 0.451 | 6 | 7.317 | -1.317 | 15.89 | 1.56 |
| O3 | 1 | 0.159 0.892 0.182 | 6 | 7.299 | -1.299 | 12.83 | 1.45 |
| O4 | 1 | 0.195 0.808 0.911 | 6 | 7.298 | -1.298 | 17.42 | 1.61 |
| O5 | 1 | 0.595 0.713 0.790 | 6 | 7.295 | -1.295 | 15.40 | 1.54 |
| O6 | 1 | 0.434 0.675 0.572 | 6 | 7.311 | -1.311 | 13.36 | 1.47 |
| O7 | 1 | 0.461 0.590 0.301 | 6 | 7.268 | -1.268 | 14.83 | 1.52 |
| O8 | 1 | 0.881 0.541 0.038 | 6 | 7.264 | -1.264 | 14.58 | 1.52 |
| O9 | 1 | 0.925 0.440 0.780 | 6 | 7.252 | -1.252 | 12.66 | 1.45 |
| O10 | 1 | 0.757 0.406 0.547 | 6 | 7.255 | -1.255 | 13.82 | 1.49 |
| O11 | 1 | 0.158 0.316 0.436 | 6 | 7.234 | -1.234 | 13.14 | 1.46 |
| O12 | 1 | 0.136 0.231 0.191 | 6 | 7.306 | -1.306 | 13.55 | 1.48 |
| O13 | 1 | 0.196 0.135 0.933 | 6 | 7.239 | -1.239 | 13.04 | 1.46 |
| O14 | 1 | 0.601 0.043 0.791 | 6 | 7.253 | -1.253 | 13.66 | 1.48 |
| O15 | 1 | 0.428 0.003 0.572 | 6 | 7.307 | -1.307 | 12.99 | 1.46 |
| O16 | 1 | 0.447 0.930 0.299 | 6 | 7.256 | -1.256 | 14.89 | 1.53 |
| O17 | 1 | 0.888 0.866 0.036 | 6 | 7.253 | -1.253 | 14.07 | 1.50 |
| O18 | 1 | 0.930 0.779 0.770 | 6 | 7.307 | -1.307 | 13.15 | 1.46 |
| O19 | 1 | 0.758 0.737 0.550 | 6 | 7.250 | -1.250 | 13.17 | 1.46 |
| O20 | 1 | 0.161 0.642 0.431 | 6 | 7.237 | -1.237 | 11.79 | 1.41 |
| O21 | 1 | 0.161 0.564 0.178 | 6 | 7.296 | -1.296 | 13.80 | 1.49 |
| O22 | 1 | 0.192 0.464 0.928 | 6 | 7.232 | -1.232 | 14.27 | 1.50 |
| O23 | 1 | 0.602 0.375 0.792 | 6 | 7.240 | -1.240 | 15.48 | 1.55 |
| O24 | 1 | 0.439 0.338 0.561 | 6 | 7.261 | -1.261 | 12.25 | 1.43 |
| O25 | 1 | 0.452 0.250 0.299 | 6 | 7.274 | -1.274 | 14.92 | 1.53 |
| O26 | 1 | 0.880 0.196 0.037 | 6 | 7.261 | -1.261 | 14.40 | 1.51 |
| O27 | 1 | 0.929 0.105 0.770 | 6 | 7.310 | -1.310 | 13.78 | 1.49 |

For an error bar the charges were found again in r²SCAN with lighter settings: 500 eV, a 2×2×2 mesh, a grid of 120×128×144 points and no rVV10.

```
* Integrated atomic properties
# Integrable properties 1 to 4
# Id   cp   ncp   Name  Z   mult     Volume            Pop             Lap          electrons
  1    1    1      Li   3   --   2.36599565E+01  2.10259904E+00 -2.42660125E-01  2.10173834E+00
  2    2    2      Li   3   --   2.42399684E+01  2.09961605E+00  1.31267632E-01  2.10027066E+00
  3    3    3      O    8   --   9.17818299E+01  9.31734595E+00 -9.54598131E-01  7.30825917E+00
  4    4    4      O    8   --   1.06908665E+02  9.34586571E+00 -1.16530689E+00  7.31540346E+00
  5    5    5      O    8   --   8.68161021E+01  9.34285817E+00 -3.25984717E-01  7.30279447E+00
  6    6    6      O    8   --   1.17227703E+02  9.27081289E+00  8.20983784E-01  7.29713145E+00
  7    7    7      O    8   --   1.04009102E+02  9.27151881E+00  2.61402148E-01  7.29658100E+00
  8    8    8      O    8   --   8.99969764E+01  9.28835690E+00 -3.34308801E-01  7.31210283E+00
  9    9    9      O    8   --   9.96396614E+01  9.24375595E+00 -1.50963787E+00  7.26743725E+00
  10   10   10     O    8   --   9.82577360E+01  9.24539512E+00  2.00640940E-01  7.26368385E+00
  11   11   11     O    8   --   8.52989973E+01  9.23326683E+00  1.07978963E+00  7.25223984E+00
  12   12   12     O    8   --   9.35093567E+01  9.35763528E+00  1.03446272E+00  7.25820172E+00
  13   13   13     O    8   --   8.86622387E+01  9.23375662E+00 -7.51170388E-01  7.23515979E+00
  14   14   14     O    8   --   9.16128643E+01  9.28248637E+00  1.57985755E+00  7.30860858E+00
  15   15   15     O    8   --   8.79779283E+01  9.20430107E+00 -1.25576935E+00  7.24059661E+00
  16   16   16     O    8   --   9.23480443E+01  9.24599099E+00  2.59805706E-01  7.25505057E+00
  17   17   17     O    8   --   8.74858150E+01  9.26964055E+00 -6.89871240E-01  7.30713850E+00
  18   18   18     O    8   --   1.00379536E+02  9.28354984E+00 -7.15741265E+00  7.25525706E+00
  19   19   19     O    8   --   9.49139207E+01  9.24413332E+00  6.63726638E+00  7.25317085E+00
  20   20   20     O    8   --   8.86839329E+01  9.28498733E+00 -2.60119974E-01  7.30781762E+00
  21   21   21     O    8   --   8.91072092E+01  9.23846961E+00 -6.73550036E-01  7.25357160E+00
  22   22   22     O    8   --   7.94935663E+01  9.23910667E+00 -5.71719524E-01  7.23739998E+00
  23   23   23     O    8   --   9.33627492E+01  9.28292534E+00 -7.11665930E-01  7.29980595E+00
  24   24   24     O    8   --   9.62471938E+01  9.21200917E+00  1.21711248E+00  7.23316507E+00
  25   25   25     O    8   --   1.04491867E+02  9.32037976E+00  7.16637640E-01  7.24238807E+00
  26   26   26     O    8   --   8.25578889E+01  9.29139788E+00  7.21528781E-01  7.26098003E+00
  27   27   27     O    8   --   1.00531572E+02  9.30645423E+00  2.30547783E-01  7.27370129E+00
  28   28   28     O    8   --   9.71772678E+01  9.23607165E+00  8.38061014E-02  7.26017015E+00
  29   29   29     O    8   --   9.29256346E+01  9.29368169E+00 -4.13689879E-01  7.31125014E+00
  30   30   30     Rb   37  --   1.61872451E+02  3.50888144E+01  1.42647231E+00  8.12801431E+00
  31   31   31     Rb   37  --   1.60720281E+02  3.62896862E+01 -9.42926270E-01  8.12668327E+00
  32   32   32     Rb   37  --   1.55092655E+02  3.49910324E+01 -1.46001578E+01  8.14664529E+00
  33   33   33     Ag   47  --   1.30489289E+02  4.50469617E+01  9.75822869E-01  1.83380360E+01
  34   34   34     Ag   47  --   1.30840996E+02  4.46532154E+01 -1.19706905E+00  1.83354198E+01
  35   35   35     Sb   51  --   6.22411370E+01  4.74810224E+01 -1.26568232E+00  1.19911157E+01
  36   36   36     Sb   51  --   6.22327681E+01  4.64593762E+01  9.29341603E-01  1.19919856E+01
  37   37   37     Sb   51  --   6.25770985E+01  4.82720456E+01 -1.67865051E+00  1.19774154E+01
  38   38   38     Sb   51  --   6.24023143E+01  4.66878676E+01  1.40294250E+00  1.19841604E+01
  39   39   39     Sb   51  --   6.25619675E+01  4.75373078E+01 -1.17309148E+00  1.19824048E+01
  40   40   40     Sb   51  --   6.33058800E+01  4.61607356E+01  3.87922680E-02  1.20059541E+01
  41   41   41     Sb   51  --   6.27857978E+01  4.65976593E+01 -2.98219156E+00  1.19751409E+01
  42   42   42     Sb   51  --   6.19331802E+01  4.73115284E+01 -1.72522612E+00  1.19766714E+01
  43   43   43     Sb   51  --   6.25359560E+01  4.62912575E+01  6.51762134E-01  1.19953947E+01
  44   44   44     Tl   81  --   1.59806564E+02  7.91893554E+01  1.60194407E+01  1.42077591E+01
  45   45   45     Tl   81  --   1.62571579E+02  7.84855186E+01  6.16277693E+00  1.42261259E+01
------------------------------------------------------------------------------------------------
  Sum                            4.21327520E+03  1.03113175E+03 -1.56950009E-11  3.98000003E+02
```

critic2 took 4.8 s, reading the grids included, with 16 threads (AMD EPYC).

Then they were found with those settings in the hybrid HSE06.

```
       N       E                     dE             d eps       ncg     rms          rms(c)
DAV:   1    -0.314203776522E+03   -0.31420E+03   -0.57503E+00  6088   0.163E+01    0.424E+00
DAV:   2    -0.314293228640E+03   -0.89452E-01   -0.70320E-01  6896   0.706E+00    0.566E+00
DAV:   3    -0.314297309009E+03   -0.40804E-02   -0.99277E-02  5936   0.224E+00    0.447E+00
DAV:   4    -0.314299174730E+03   -0.18657E-02   -0.41906E-02  5224   0.140E+00    0.404E+00
DAV:   5    -0.314300662101E+03   -0.14874E-02   -0.18422E-02  4496   0.966E-01    0.310E+00
DAV:   6    -0.314301076759E+03   -0.41466E-03   -0.67400E-03  3032   0.730E-01    0.267E+00
DAV:   7    -0.314301235998E+03   -0.15924E-03   -0.37747E-03  2496   0.646E-01    0.212E+00
DAV:   8    -0.314301351828E+03   -0.11583E-03   -0.26305E-03  2424   0.575E-01    0.179E+00
DAV:   9    -0.314301462055E+03   -0.11023E-03   -0.20307E-03  2408   0.539E-01    0.141E+00
DAV:  10    -0.314301558359E+03   -0.96304E-04   -0.15587E-03  2304   0.520E-01    0.118E+00
DAV:  11    -0.314301647855E+03   -0.89496E-04   -0.12593E-03  2304   0.492E-01    0.933E-01
DAV:  12    -0.314301728551E+03   -0.80695E-04   -0.10325E-03  2304   0.466E-01    0.775E-01
DAV:  13    -0.314301801252E+03   -0.72701E-04   -0.85268E-04  2304   0.462E-01    0.612E-01
DAV:  14    -0.314301846901E+03   -0.45649E-04   -0.52453E-04  2088   0.415E-01
   1 F= -.31430185E+03 E0= -.31430185E+03  d E =-.320594E-49
```

```
* Integrated atomic properties
# Integrable properties 1 to 4
# Id   cp   ncp   Name  Z   mult     Volume            Pop             Lap          electrons
  1    1    1      Li   3   --   2.39567507E+01  2.10561513E+00 -2.82414752E-01  2.10471388E+00
  2    2    2      Li   3   --   2.45720941E+01  2.10246167E+00  1.74377385E-01  2.10310606E+00
  3    3    3      O    8   --   9.19098363E+01  9.32546850E+00 -1.10961651E+00  7.31605612E+00
  4    4    4      O    8   --   1.07127024E+02  9.35466993E+00 -1.06248707E+00  7.32404530E+00
  5    5    5      O    8   --   8.69460824E+01  9.35087560E+00 -2.91689933E-01  7.31036106E+00
  6    6    6      O    8   --   1.17387210E+02  9.27711691E+00  7.75754249E-01  7.30328912E+00
  7    7    7      O    8   --   1.04072239E+02  9.27682877E+00  3.14159886E-01  7.30172933E+00
  8    8    8      O    8   --   9.01120555E+01  9.29398211E+00 -3.20449051E-01  7.31739828E+00
  9    9    9      O    8   --   9.97267278E+01  9.25081087E+00 -1.02729127E+00  7.27432435E+00
  10   10   10     O    8   --   9.84055605E+01  9.25437348E+00  9.21480289E-01  7.27235490E+00
  11   11   11     O    8   --   8.55390987E+01  9.24129360E+00  1.05026187E+00  7.25976004E+00
  12   12   12     O    8   --   9.37645981E+01  9.36689173E+00  1.11193708E+00  7.26721455E+00
  13   13   13     O    8   --   8.90465718E+01  9.24609881E+00 -7.56255099E-01  7.24722463E+00
  14   14   14     O    8   --   9.16264474E+01  9.28689788E+00  1.57822994E+00  7.31261514E+00
  15   15   15     O    8   --   8.82088338E+01  9.21410080E+00 -1.61133299E+00  7.25012086E+00
  16   16   16     O    8   --   9.25439432E+01  9.25373265E+00  2.90207254E-01  7.26252416E+00
  17   17   17     O    8   --   8.76113941E+01  9.27586142E+00 -6.78281320E-01  7.31310198E+00
  18   18   18     O    8   --   1.00546619E+02  9.29111322E+00 -7.64336229E+00  7.26257689E+00
  19   19   19     O    8   --   9.51247179E+01  9.25450643E+00  6.40504208E+00  7.26301150E+00
  20   20   20     O    8   --   8.88306384E+01  9.29132372E+00 -1.61926265E-01  7.31374035E+00
  21   21   21     O    8   --   8.94490979E+01  9.25041522E+00 -5.38932929E-01  7.26508830E+00
  22   22   22     O    8   --   7.98475607E+01  9.25324375E+00  3.68022416E-01  7.25091751E+00
  23   23   23     O    8   --   9.34164530E+01  9.28942141E+00 -6.35563217E-01  7.30590990E+00
  24   24   24     O    8   --   9.65337190E+01  9.22155463E+00  1.31722187E+00  7.24233805E+00
  25   25   25     O    8   --   1.04727622E+02  9.32668572E+00  8.00161193E-01  7.24856632E+00
  26   26   26     O    8   --   8.27713884E+01  9.29916699E+00  7.84114462E-01  7.26830042E+00
  27   27   27     O    8   --   1.00606919E+02  9.31332328E+00  2.58515819E-01  7.28037839E+00
  28   28   28     O    8   --   9.72902643E+01  9.24476777E+00  1.20016401E-01  7.26843837E+00
  29   29   29     O    8   --   9.30904520E+01  9.29953650E+00 -1.88658754E-01  7.31680287E+00
  30   30   30     Rb   37  --   1.62147699E+02  3.50858819E+01  1.40855217E+00  8.12557378E+00
  31   31   31     Rb   37  --   1.61000325E+02  3.62868544E+01 -1.04292699E+00  8.12433286E+00
  32   32   32     Rb   37  --   1.55386821E+02  3.49895483E+01 -1.43215235E+01  8.14554394E+00
  33   33   33     Ag   47  --   1.29365017E+02  4.50311075E+01  7.16634380E-01  1.83224244E+01
  34   34   34     Ag   47  --   1.29783944E+02  4.46352559E+01 -1.30998105E+00  1.83207008E+01
  35   35   35     Sb   51  --   6.19557534E+01  4.74667939E+01 -7.79301126E-01  1.19771081E+01
  36   36   36     Sb   51  --   6.19391568E+01  4.64452321E+01  8.76737926E-01  1.19779792E+01
  37   37   37     Sb   51  --   6.22648541E+01  4.82584891E+01 -1.91304566E+00  1.19639938E+01
  38   38   38     Sb   51  --   6.20797745E+01  4.66734547E+01  1.33862444E+00  1.19698334E+01
  39   39   39     Sb   51  --   6.22676320E+01  4.75231768E+01 -1.16907975E+00  1.19683742E+01
  40   40   40     Sb   51  --   6.29726768E+01  4.61450791E+01  1.34893776E-02  1.19906934E+01
  41   41   41     Sb   51  --   6.24699902E+01  4.65839681E+01 -3.06568793E+00  1.19616088E+01
  42   42   42     Sb   51  --   6.16104676E+01  4.72977121E+01 -1.75146466E+00  1.19630094E+01
  43   43   43     Sb   51  --   6.22390693E+01  4.62769512E+01  6.83944647E-01  1.19815010E+01
  44   44   44     Tl   81  --   1.59145084E+02  7.91626471E+01  1.41317703E+01  1.41819954E+01
  45   45   45     Tl   81  --   1.61855015E+02  7.84577403E+01  6.22201667E+00  1.41993216E+01
------------------------------------------------------------------------------------------------
  Sum                            4.21327520E+03  1.03113203E+03 -2.76649814E-11  3.98000003E+02
```

The error bar is the root of the sum of the squares of the two changes in each element's mean. It covers the settings and the choice between these two functionals, and not the choice of how to divide space.

| Element | First run (e) | Lighter settings (e) | HSE06 (e) | ± |
| --- | --- | --- | --- | --- |
| Rb | +0.865 | +0.866 | +0.868 | 0.002 |
| Li | +0.900 | +0.899 | +0.896 | 0.003 |
| Tl | +0.781 | +0.783 | +0.809 | 0.026 |
| Ag | +0.662 | +0.663 | +0.678 | 0.015 |
| Sb | +3.011 | +3.013 | +3.027 | 0.014 |
| O | -1.273 | -1.274 | -1.282 | 0.008 |

Hirshfeld's rule divides space otherwise. It shares the density at each point among the atoms in proportion to their free, neutral densities, and usually gives smaller charges. Here it was applied to the smooth valence density of the first run.

```
* Integrated atomic properties
# Integrable properties 1 to 4
# Id   cp   ncp   Name  Z   mult     Volume            Pop             Lap          electrons
  1    1    1      Li   3   --   7.44008950E+01  2.86799956E+00  2.24672768E+00  2.84659540E+00
  2    2    2      Li   3   --   7.93226417E+01  2.85827265E+00  2.22233164E+00  2.83640993E+00
  3    3    3      O    8   --   5.75754479E+01  8.41413338E+00 -2.46999909E+00  6.33892512E+00
  4    4    4      O    8   --   6.09634684E+01  8.31722944E+00 -2.55431422E+00  6.31395916E+00
  5    5    5      O    8   --   5.51843465E+01  8.33829362E+00 -2.51335247E+00  6.33935294E+00
  6    6    6      O    8   --   6.44419512E+01  8.30906850E+00 -2.50600420E+00  6.31253965E+00
  7    7    7      O    8   --   6.13827662E+01  8.36368866E+00 -2.41397251E+00  6.33994705E+00
  8    8    8      O    8   --   5.53879013E+01  8.32703098E+00 -2.48792625E+00  6.33874957E+00
  9    9    9      O    8   --   6.17096493E+01  8.32933134E+00 -2.38892005E+00  6.33437515E+00
  10   10   10     O    8   --   6.15412635E+01  8.33949641E+00 -2.38894032E+00  6.33340465E+00
  11   11   11     O    8   --   5.45540299E+01  8.31033724E+00 -2.42842240E+00  6.31352401E+00
  12   12   12     O    8   --   5.91050960E+01  8.34629401E+00 -2.40636441E+00  6.32249993E+00
  13   13   13     O    8   --   5.61071342E+01  8.28600352E+00 -2.41659420E+00  6.29506668E+00
  14   14   14     O    8   --   5.72601933E+01  8.35396078E+00 -2.49353725E+00  6.34226142E+00
  15   15   15     O    8   --   5.66854013E+01  8.33127883E+00 -2.39915890E+00  6.30075139E+00
  16   16   16     O    8   --   5.94468797E+01  8.32237257E+00 -2.39767990E+00  6.32054795E+00
  17   17   17     O    8   --   5.38792494E+01  8.32064223E+00 -2.52801857E+00  6.32710576E+00
  18   18   18     O    8   --   6.29352986E+01  8.30269659E+00 -2.39016695E+00  6.31426351E+00
  19   19   19     O    8   --   6.03544250E+01  8.31661383E+00 -2.42154984E+00  6.31172838E+00
  20   20   20     O    8   --   5.46334546E+01  8.32461365E+00 -2.52139833E+00  6.32983394E+00
  21   21   21     O    8   --   5.67984383E+01  8.38236031E+00 -2.44097153E+00  6.31162823E+00
  22   22   22     O    8   --   5.20204782E+01  8.30817579E+00 -2.43548496E+00  6.29309334E+00
  23   23   23     O    8   --   5.62581719E+01  8.35503398E+00 -2.51509985E+00  6.32993560E+00
  24   24   24     O    8   --   5.93244206E+01  8.29659731E+00 -2.35687124E+00  6.30469966E+00
  25   25   25     O    8   --   6.34715062E+01  8.32619408E+00 -2.32418857E+00  6.32283054E+00
  26   26   26     O    8   --   5.29486588E+01  8.34970793E+00 -2.46432205E+00  6.31275294E+00
  27   27   27     O    8   --   6.18534749E+01  8.33633844E+00 -2.39366863E+00  6.33680916E+00
  28   28   28     O    8   --   6.09362921E+01  8.34561793E+00 -2.39378309E+00  6.32911679E+00
  29   29   29     O    8   --   5.65404326E+01  8.33084719E+00 -2.49872447E+00  6.33531659E+00
  30   30   30     Rb   37  --   2.06488838E+02  3.81191335E+01  2.12562387E+00  8.71159686E+00
  31   31   31     Rb   37  --   2.06383419E+02  3.57209167E+01  2.21130173E+00  8.72593907E+00
  32   32   32     Rb   37  --   1.94023680E+02  3.93493605E+01  2.05198524E+00  8.70333796E+00
  33   33   33     Ag   47  --   1.42512450E+02  5.23967290E+01  8.44612656E-01  1.86700287E+01
  34   34   34     Ag   47  --   1.43358918E+02  4.51477712E+01  8.49870669E-01  1.86713897E+01
  35   35   35     Sb   51  --   1.33628807E+02  4.86236437E+01  5.59252214E+00  1.43179387E+01
  36   36   36     Sb   51  --   1.33086222E+02  6.30716942E+01  5.54750375E+00  1.43193496E+01
  37   37   37     Sb   51  --   1.39522979E+02  4.86388368E+01  5.65457293E+00  1.43053784E+01
  38   38   38     Sb   51  --   1.35703309E+02  5.63902587E+01  5.66885446E+00  1.43272917E+01
  39   39   39     Sb   51  --   1.37473852E+02  5.24708324E+01  5.57525492E+00  1.43058034E+01
  40   40   40     Sb   51  --   1.33141093E+02  4.87173821E+01  5.51473563E+00  1.43091558E+01
  41   41   41     Sb   51  --   1.40028217E+02  4.86828145E+01  5.61664304E+00  1.42998007E+01
  42   42   42     Sb   51  --   1.34766539E+02  4.86248623E+01  5.71201907E+00  1.43290696E+01
  43   43   43     Sb   51  --   1.35297486E+02  5.28103985E+01  5.59684068E+00  1.43205599E+01
  44   44   44     Tl   81  --   1.84619241E+02  8.21609487E+01  1.53258310E+00  1.46549131E+01
  45   45   45     Tl   81  --   1.86216781E+02  7.99544251E+01  1.38545102E+00  1.46404217E+01
------------------------------------------------------------------------------------------------
  Sum                            4.21327520E+03  1.07159024E+03 -6.87522927E-10  3.97999999E+02
```

critic2 took 47.6 s, reading the grids included, with 16 threads (AMD EPYC).

| Element | Valence | Mean N | Hirshfeld charge (e) | Bader charge (e) |
| --- | --- | --- | --- | --- |
| Rb | 9 | 8.714 | +0.286 | +0.865 |
| Li | 3 | 2.841 | +0.159 | +0.900 |
| Tl | 15 | 14.648 | +0.352 | +0.781 |
| Ag | 19 | 18.671 | +0.329 | +0.662 |
| Sb | 15 | 14.315 | +0.685 | +3.011 |
| O | 6 | 6.322 | -0.322 | -1.273 |

The nominal charges are oxidation states that were assumed with the composition, and not calculated, so they need not be this structure's. Against them the mean Bader charges are Rb +0.87 for +1 (87%), Li +0.90 for +1 (90%), Tl +0.78 for +1 (78%), Ag +0.66 for +1 (66%), Sb +3.01 for +5 (60%) and O -1.27 for -2 (64%).

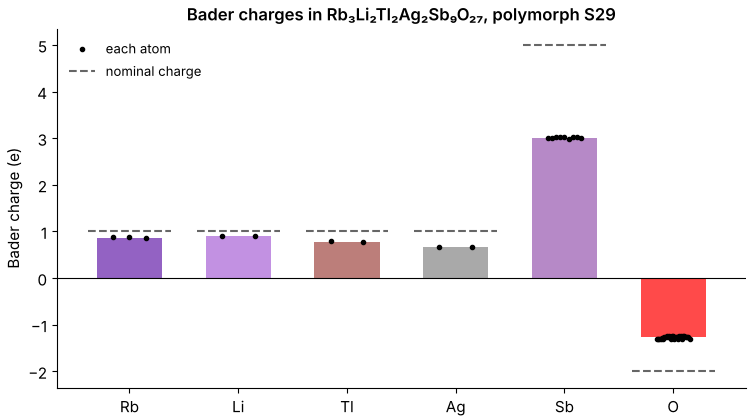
The Bader charge of each atom (dots) and each element's mean (bars), with the assumed nominal charges (dashed).

Neighbours are pairs with no third atom in the sphere that they span, and within 1.2 times either atom's nearest distance, with each distance scaled by the two covalent radii. A contact with under a fifth of the density of the densest one between the same elements is left out, as is one whose line dips twice. Along each pair's straight line the density of all electrons was interpolated, and its least value found. That lies close to the bond critical point of an unbent bond. It is low where closed shells touch, and higher where electrons are shared. Its place divides the distance into two radii.

| Pair | Distance (Å) | In the cell | Least density (e/Å³) | First radius (Å) | Second radius (Å) |
| --- | --- | --- | --- | --- | --- |
| Sb8–O21 | 1.938 | 1 | 0.893 | 0.99 | 0.95 |
| Sb5–O12 | 1.944 | 1 | 0.880 | 0.99 | 0.95 |
| Sb7–O21 | 1.952 | 1 | 0.856 | 1.00 | 0.96 |
| Sb4–O12 | 1.956 | 1 | 0.854 | 1.00 | 0.96 |
| Sb8–O24 | 1.967 | 1 | 0.860 | 1.00 | 0.96 |
| Sb3–O9 | 1.970 | 1 | 0.853 | 1.00 | 0.97 |
| Sb4–O9 | 1.970 | 1 | 0.855 | 1.00 | 0.97 |
| Sb2–O3 | 1.972 | 1 | 0.829 | 1.01 | 0.97 |
| Sb9–O23 | 1.975 | 1 | 0.872 | 1.01 | 0.97 |
| Sb2–O6 | 1.977 | 1 | 0.844 | 1.01 | 0.97 |
| Sb9–O24 | 1.978 | 1 | 0.829 | 1.01 | 0.97 |
| Sb3–O23 | 1.980 | 1 | 0.864 | 1.01 | 0.97 |
| Sb2–O16 | 1.986 | 1 | 0.854 | 1.01 | 0.97 |
| Sb1–O3 | 1.989 | 1 | 0.791 | 1.03 | 0.95 |
| Sb8–O25 | 1.990 | 1 | 0.844 | 1.01 | 0.98 |
| Sb8–O7 | 1.995 | 1 | 0.831 | 1.02 | 0.98 |
| Sb1–O27 | 1.996 | 1 | 0.808 | 1.02 | 0.98 |
| Sb1–O17 | 1.999 | 1 | 0.828 | 1.02 | 0.98 |
| Sb5–O16 | 2.001 | 1 | 0.821 | 1.02 | 0.98 |
| Sb5–O15 | 2.003 | 1 | 0.792 | 1.02 | 0.98 |
| Sb6–O19 | 2.003 | 1 | 0.820 | 1.02 | 0.98 |
| Sb6–O14 | 2.003 | 1 | 0.820 | 1.02 | 0.98 |
| Sb3–O10 | 2.005 | 1 | 0.810 | 1.02 | 0.98 |
| Sb6–O5 | 2.005 | 1 | 0.818 | 1.02 | 0.98 |
| Sb1–O26 | 2.006 | 1 | 0.812 | 1.02 | 0.98 |
| Sb6–O18 | 2.007 | 1 | 0.790 | 1.02 | 0.98 |
| Sb7–O22 | 2.007 | 1 | 0.812 | 1.02 | 0.98 |
| Sb9–O27 | 2.007 | 1 | 0.792 | 1.02 | 0.98 |
| Sb4–O8 | 2.008 | 1 | 0.809 | 1.02 | 0.98 |
| Sb7–O17 | 2.008 | 1 | 0.812 | 1.02 | 0.98 |
| Sb9–O14 | 2.008 | 1 | 0.808 | 1.02 | 0.98 |
| Sb9–O10 | 2.008 | 1 | 0.807 | 1.02 | 0.98 |
| Sb4–O26 | 2.009 | 1 | 0.809 | 1.02 | 0.98 |
| Sb2–O7 | 2.010 | 1 | 0.804 | 1.03 | 0.98 |
| Sb7–O18 | 2.010 | 1 | 0.778 | 1.03 | 0.98 |
| Sb3–O6 | 2.013 | 1 | 0.774 | 1.03 | 0.99 |
| Sb5–O25 | 2.014 | 1 | 0.799 | 1.03 | 0.99 |
| Sb6–O15 | 2.014 | 1 | 0.770 | 1.03 | 0.99 |
| Sb6–O1 | 2.016 | 1 | 0.795 | 1.03 | 0.99 |
| Sb1–O13 | 2.018 | 1 | 0.797 | 1.03 | 0.99 |
| Sb3–O19 | 2.018 | 1 | 0.792 | 1.03 | 0.99 |
| Sb3–O5 | 2.021 | 1 | 0.788 | 1.03 | 0.99 |
| Sb7–O8 | 2.021 | 1 | 0.788 | 1.03 | 0.99 |
| Sb5–O11 | 2.028 | 1 | 0.775 | 1.03 | 0.99 |
| Sb4–O22 | 2.033 | 1 | 0.773 | 1.04 | 1.00 |
| Sb2–O20 | 2.035 | 1 | 0.764 | 1.04 | 1.00 |
| Sb1–O4 | 2.036 | 1 | 0.767 | 1.04 | 1.00 |
| Sb7–O4 | 2.038 | 1 | 0.763 | 1.04 | 1.00 |
| Sb9–O1 | 2.044 | 1 | 0.746 | 1.04 | 1.00 |
| Sb4–O13 | 2.047 | 1 | 0.744 | 1.04 | 1.00 |
| Sb8–O11 | 2.048 | 1 | 0.740 | 1.04 | 1.00 |
| Sb5–O2 | 2.057 | 1 | 0.732 | 1.05 | 1.01 |
| Sb8–O20 | 2.057 | 1 | 0.729 | 1.05 | 1.01 |
| Sb2–O2 | 2.067 | 1 | 0.716 | 1.05 | 1.01 |
| Ag2–O20 | 2.239 | 1 | 0.426 | 1.16 | 1.07 |
| Ag1–O13 | 2.243 | 1 | 0.420 | 1.17 | 1.08 |
| Ag2–O22 | 2.289 | 1 | 0.383 | 1.19 | 1.10 |
| Ag1–O11 | 2.356 | 1 | 0.330 | 1.23 | 1.13 |
| Ag1–O24 | 2.490 | 1 | 0.246 | 1.29 | 1.20 |
| Tl1–Tl2 | 3.017 | 1 | 0.196 | 1.51 | 1.51 |
| Ag1–Ag2 | 2.876 | 1 | 0.191 | 1.44 | 1.44 |
| Li2–O6 | 1.939 | 1 | 0.208 | 0.72 | 1.22 |
| Li2–O5 | 1.950 | 1 | 0.205 | 0.72 | 1.23 |
| Li1–O1 | 1.960 | 1 | 0.199 | 0.73 | 1.23 |
| Li1–O27 | 1.961 | 1 | 0.196 | 0.73 | 1.24 |
| Li2–O15 | 1.991 | 1 | 0.181 | 0.74 | 1.25 |
| Li1–O18 | 1.998 | 1 | 0.177 | 0.74 | 1.26 |
| Li1–O2 | 2.223 | 1 | 0.095 | 0.82 | 1.40 |
| Rb2–O23 | 2.663 | 1 | 0.164 | 1.41 | 1.25 |
| Rb1–O5 | 2.714 | 1 | 0.149 | 1.44 | 1.28 |
| Rb2–O22 | 2.784 | 1 | 0.129 | 1.48 | 1.31 |
| Rb1–O7 | 2.824 | 1 | 0.122 | 1.50 | 1.33 |
| Rb2–O25 | 2.825 | 1 | 0.122 | 1.50 | 1.33 |
| Rb3–O1 | 2.831 | 1 | 0.118 | 1.50 | 1.33 |
| Rb3–O25 | 2.846 | 1 | 0.115 | 1.51 | 1.34 |
| Rb3–O26 | 2.878 | 1 | 0.110 | 1.53 | 1.35 |
| Rb3–O7 | 2.878 | 1 | 0.107 | 1.53 | 1.35 |
| Rb1–O4 | 2.910 | 1 | 0.102 | 1.54 | 1.37 |
| Rb1–O14 | 2.921 | 1 | 0.097 | 1.55 | 1.37 |
| Rb3–O10 | 2.922 | 1 | 0.098 | 1.55 | 1.37 |
| Rb2–O14 | 2.940 | 1 | 0.092 | 1.56 | 1.38 |
| Rb3–O12 | 2.951 | 1 | 0.100 | 1.53 | 1.42 |
| Rb3–O8 | 2.968 | 1 | 0.092 | 1.57 | 1.39 |
| Rb1–O8 | 2.983 | 1 | 0.084 | 1.58 | 1.40 |
| Rb2–O13 | 2.989 | 1 | 0.085 | 1.58 | 1.40 |
| Rb2–O26 | 3.037 | 1 | 0.075 | 1.61 | 1.43 |
| Rb2–O16 | 3.079 | 1 | 0.072 | 1.63 | 1.45 |
| Rb1–O16 | 3.086 | 1 | 0.072 | 1.64 | 1.45 |
| Rb1–O13 | 3.093 | 1 | 0.070 | 1.61 | 1.48 |
| Rb1–O3 | 3.170 | 1 | 0.066 | 1.65 | 1.52 |
| Rb1–O17 | 3.246 | 1 | 0.049 | 1.69 | 1.56 |
| Rb2–O17 | 3.344 | 1 | 0.042 | 1.74 | 1.61 |
| Rb3–Tl1 | 3.116 | 1 | 0.126 | 1.53 | 1.59 |
| Rb3–Tl2 | 3.166 | 1 | 0.117 | 1.55 | 1.61 |
| Rb2–Tl2 | 3.528 | 1 | 0.059 | 1.69 | 1.83 |
| Rb1–Tl1 | 3.581 | 1 | 0.055 | 1.72 | 1.86 |
| Rb3–Sb4 | 3.482 | 1 | 0.063 | 1.71 | 1.78 |
| Rb1–Rb2 | 3.477 | 1 | 0.042 | 1.74 | 1.74 |
| Rb2–Rb3 | 3.954 | 1 | 0.020 | 1.98 | 1.98 |
| Li1–Li2 | 2.602 | 1 | 0.020 | 1.35 | 1.25 |

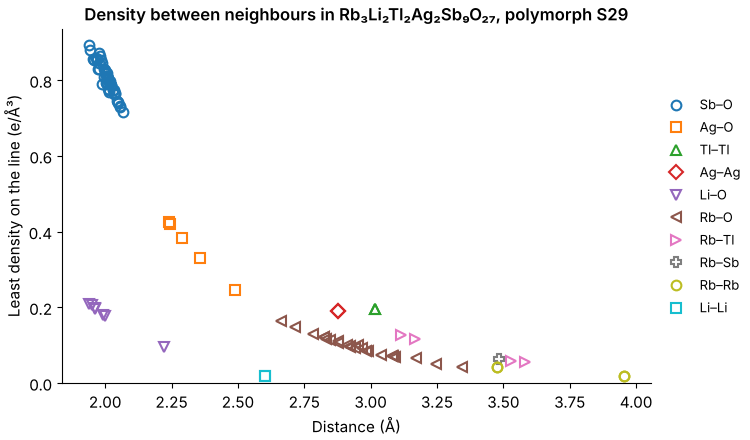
The least electron density on the straight line between each pair of neighbours, against their distance.

This is the density in e/Å³ along the densest contact of each pair of elements, against the share of the way from the first atom to the second.

| Share | Sb–O, 1.94 Å | Ag–O, 2.24 Å | Tl–Tl, 3.02 Å | Ag–Ag, 2.88 Å | Li–O, 1.94 Å | Rb–O, 2.66 Å | Rb–Tl, 3.12 Å | Rb–Sb, 3.48 Å | Rb–Rb, 3.48 Å | Li–Li, 2.60 Å |
| --- | --- | --- | --- | --- | --- | --- | --- | --- | --- | --- |
| 0.15 | 38.6 | 22.5 | 17.9 | 14.8 | 4.12 | 13.3 | 6.35 | 4.2 | 4.2 | 1.58 |
| 0.20 | 25.4 | 14.4 | 7.23 | 7.31 | 1.6 | 3.94 | 2.65 | 2.05 | 2.06 | 0.471 |
| 0.25 | 14.2 | 8.15 | 2.85 | 3.05 | 0.667 | 2.27 | 1.54 | 1.07 | 1.08 | 0.149 |
| 0.30 | 6.76 | 4.04 | 1.22 | 1.31 | 0.325 | 1.4 | 0.835 | 0.505 | 0.516 | 0.0566 |
| 0.35 | 3.18 | 1.96 | 0.604 | 0.618 | 0.217 | 0.813 | 0.432 | 0.231 | 0.234 | 0.0307 |
| 0.40 | 1.66 | 1 | 0.342 | 0.336 | 0.217 | 0.456 | 0.23 | 0.113 | 0.107 | 0.023 |
| 0.45 | 1.07 | 0.585 | 0.229 | 0.223 | 0.279 | 0.263 | 0.144 | 0.0699 | 0.0554 | 0.0208 |
| 0.50 | 0.897 | 0.437 | 0.196 | 0.191 | 0.397 | 0.178 | 0.127 | 0.0635 | 0.0417 | 0.0202 |
| 0.55 | 0.938 | 0.447 | 0.223 | 0.223 | 0.588 | 0.169 | 0.165 | 0.079 | 0.0556 | 0.0204 |
| 0.60 | 1.16 | 0.581 | 0.332 | 0.335 | 0.9 | 0.232 | 0.272 | 0.115 | 0.108 | 0.0221 |
| 0.65 | 1.56 | 0.877 | 0.591 | 0.618 | 1.4 | 0.387 | 0.508 | 0.186 | 0.235 | 0.0295 |
| 0.70 | 2.2 | 1.43 | 1.22 | 1.31 | 2.19 | 0.711 | 1.05 | 0.334 | 0.517 | 0.0555 |
| 0.75 | 3.17 | 2.37 | 2.85 | 3.05 | 3.39 | 1.36 | 2.47 | 0.814 | 1.08 | 0.149 |
| 0.80 | 4.47 | 3.88 | 7.24 | 7.3 | 5.06 | 2.58 | 6.39 | 2.7 | 2.06 | 0.472 |
| 0.85 | 6.11 | 5.99 | 17.9 | 14.8 | 7.15 | 4.64 | 16.4 | 10.6 | 4.2 | 1.58 |

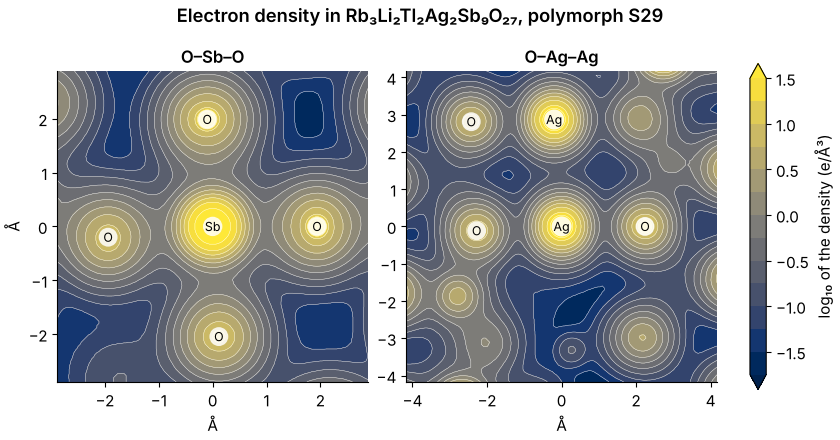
The density of all electrons in planes through O–Sb–O and O–Ag–Ag, with contours a quarter of a decade apart. Atoms within 0.35 Å of a plane are labelled.

The electron localisation function, ELF, is near 1 where electrons pair, 0.5 in a uniform gas, and near 0 between closed shells. It was found from the smooth valence orbitals on a grid of 50×56×60 points, so it is only qualitative near a nucleus, and means nothing inside the cores. These are its values along the same lines.

| Share | Sb–O | Ag–O | Tl–Tl | Ag–Ag | Li–O | Rb–O | Rb–Tl | Rb–Sb | Rb–Rb | Li–Li |
| --- | --- | --- | --- | --- | --- | --- | --- | --- | --- | --- |
| 0.25 | 0.04 | 0.62 | 0.23 | 0.54 | 0.57 | 0.89 | 0.89 | 0.88 | 0.88 | 0.29 |
| 0.30 | 0.11 | 0.56 | 0.37 | 0.42 | 0.12 | 0.89 | 0.86 | 0.79 | 0.83 | 0.00 |
| 0.35 | 0.20 | 0.42 | 0.41 | 0.30 | 0.02 | 0.83 | 0.71 | 0.49 | 0.66 | 0.01 |
| 0.40 | 0.26 | 0.26 | 0.32 | 0.20 | 0.09 | 0.65 | 0.34 | 0.12 | 0.30 | 0.01 |
| 0.45 | 0.30 | 0.13 | 0.21 | 0.13 | 0.32 | 0.27 | 0.09 | 0.03 | 0.03 | 0.01 |
| 0.50 | 0.35 | 0.09 | 0.16 | 0.10 | 0.62 | 0.07 | 0.07 | 0.02 | 0.01 | 0.01 |
| 0.55 | 0.47 | 0.19 | 0.18 | 0.13 | 0.79 | 0.06 | 0.16 | 0.04 | 0.03 | 0.01 |
| 0.60 | 0.64 | 0.43 | 0.29 | 0.20 | 0.85 | 0.22 | 0.32 | 0.09 | 0.30 | 0.00 |
| 0.65 | 0.75 | 0.73 | 0.39 | 0.30 | 0.88 | 0.57 | 0.42 | 0.13 | 0.67 | 0.01 |
| 0.70 | 0.78 | 0.85 | 0.36 | 0.42 | 0.88 | 0.78 | 0.40 | 0.20 | 0.82 | 0.00 |
| 0.75 | 0.76 | 0.87 | 0.23 | 0.54 | 0.86 | 0.85 | 0.26 | 0.27 | 0.88 | 0.31 |

| Pair | Mean ELF where the density is least |
| --- | --- |
| Sb–O | 0.39 |
| Ag–O | 0.10 |
| Tl–Tl | 0.16 |
| Ag–Ag | 0.10 |
| Li–O | 0.03 |
| Rb–O | 0.03 |
| Rb–Tl | 0.05 |
| Rb–Sb | 0.02 |
| Rb–Rb | 0.01 |
| Li–Li | 0.01 |

Its maxima above 0.6 that lie over 0.45 Å from every nucleus mark bonding pairs, lone pairs, or the closed outer shell of an anion or a cation. One this close to a heavy atom can lie inside its core. In a void with almost no density the function is unreliable. Those over 0.5 Å beyond the nearest atom's covalent radius aren't listed. This is the highest beside each site.

| Nearest site | ELF | Fractional position | Distance (Å) | Next nearest | Its distance (Å) |
| --- | --- | --- | --- | --- | --- |
| Rb2 | 0.90 | 0.520 0.268 0.033 | 0.78 | O23 | 2.40 |
| Rb3 | 0.90 | 0.700 0.321 0.333 | 0.75 | O25 | 2.39 |
| Rb1 | 0.90 | 0.520 0.714 0.050 | 0.75 | O7 | 2.44 |
| O22 | 0.89 | 0.260 0.429 0.967 | 0.60 | Sb7 | 2.28 |
| O4 | 0.89 | 0.260 0.768 0.950 | 0.58 | Sb7 | 2.23 |
| O5 | 0.89 | 0.640 0.679 0.850 | 0.62 | Sb6 | 2.27 |
| O13 | 0.89 | 0.260 0.089 0.983 | 0.64 | Sb1 | 2.23 |
| O16 | 0.89 | 0.520 0.893 0.333 | 0.60 | Sb2 | 2.23 |
| O23 | 0.89 | 0.640 0.339 0.850 | 0.58 | Sb9 | 2.23 |
| O17 | 0.89 | 0.820 0.893 0.000 | 0.58 | Sb7 | 2.23 |
| O14 | 0.89 | 0.640 0.018 0.850 | 0.59 | Sb9 | 2.23 |
| O8 | 0.89 | 0.820 0.571 0.000 | 0.55 | Sb4 | 2.22 |
| O26 | 0.89 | 0.820 0.232 0.983 | 0.64 | Sb1 | 2.20 |
| O7 | 0.89 | 0.540 0.554 0.333 | 0.64 | Sb8 | 2.32 |
| O25 | 0.89 | 0.520 0.214 0.333 | 0.57 | Sb8 | 2.24 |
| O1 | 0.88 | 0.740 0.107 0.483 | 0.61 | Rb3 | 2.31 |
| O10 | 0.88 | 0.840 0.375 0.550 | 0.62 | Sb9 | 2.27 |
| O19 | 0.88 | 0.700 0.768 0.500 | 0.60 | Sb3 | 2.19 |
| O2 | 0.88 | 0.080 0.000 0.417 | 0.63 | Li1 | 2.24 |
| O15 | 0.88 | 0.400 0.946 0.600 | 0.62 | Li2 | 1.38 |
| O6 | 0.88 | 0.400 0.732 0.600 | 0.63 | Li2 | 1.32 |
| O27 | 0.88 | 0.960 0.054 0.733 | 0.64 | Li1 | 1.32 |
| O18 | 0.88 | 0.960 0.839 0.750 | 0.65 | Li1 | 1.39 |
| O11 | 0.88 | 0.080 0.357 0.400 | 0.64 | Tl1 | 2.10 |
| O9 | 0.88 | 0.940 0.375 0.767 | 0.62 | Sb3 | 2.10 |
| O20 | 0.88 | 0.100 0.679 0.383 | 0.60 | Sb2 | 2.24 |
| O24 | 0.88 | 0.420 0.393 0.583 | 0.57 | Sb9 | 2.09 |
| O3 | 0.87 | 0.160 0.821 0.183 | 0.63 | Sb2 | 2.07 |
| O12 | 0.87 | 0.100 0.286 0.217 | 0.60 | Sb5 | 2.00 |
| O21 | 0.87 | 0.160 0.625 0.183 | 0.57 | Sb8 | 2.00 |
| Ag2 | 0.63 | 0.120 0.518 0.700 | 0.55 | O9 | 2.01 |
| Ag1 | 0.63 | 0.280 0.161 0.683 | 0.52 | O15 | 2.07 |

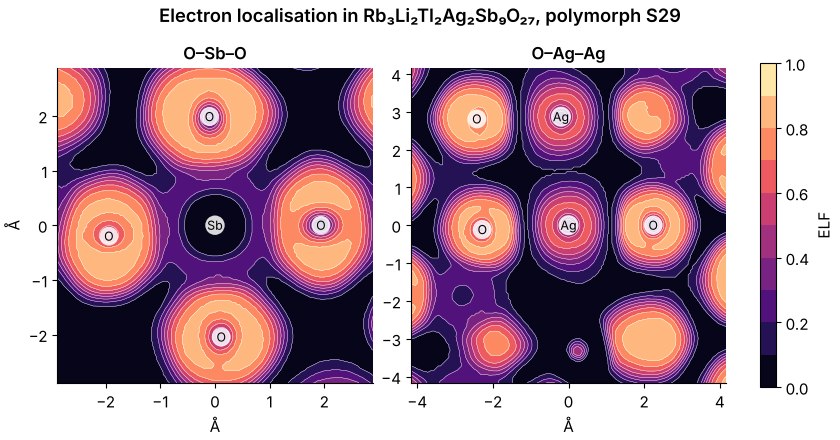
The electron localisation function of the valence electrons in planes through O–Sb–O and O–Ag–Ag. Atoms within 0.35 Å of a plane are labelled, and values inside their cores mean nothing. Any specks or ragged edges where the density is low are numerical noise.

VASP averages an electron's electrostatic energy in the smooth density over a small sphere round each nucleus. Between atoms of one element, a lower energy tends to bind the core electrons more tightly. It isn't a core level, which also feels exchange and correlation, and the true shape of the atom's own shells inside its sphere. So calculated core levels can split by more or less. These are VASP's values in eV, with the atoms in order of atomic number.

```
 average (electrostatic) potential at core
       1 -39.9203       2 -39.9897       3-119.6747       4-119.6586       5-118.9144
       6-119.5287       7-119.5208       8-119.2454       9-119.5903      10-119.3669
      11-119.2096      12-119.3841      13-119.7804      14-118.9397      15-119.8119
      16-119.4409      17-119.4211      18-119.5863      19-119.4744      20-119.3476
      21-119.5081      22-119.9758      23-118.9904      24-119.7092      25-119.2842
      26-119.2502      27-119.5525      28-119.4423      29-119.2023      30 -55.6570
      31 -55.5640      32 -56.0218      33 -93.0888      34 -93.1193      35 -88.7174
      36 -88.8148      37 -88.6135      38 -88.6967      39 -88.7943      40 -88.7910
      41 -88.7067      42 -88.7794      43 -88.6410      44 -53.9019      45 -53.9682
```

| Site | Energy at the core (eV) | Below the element's mean (eV) | Madelung potential of the Bader charges (V) | Of the nominal charges (V) |
| --- | --- | --- | --- | --- |
| Rb1 | -55.657 | -0.09 | -9.01 | -12.68 |
| Rb2 | -55.564 | -0.18 | -9.28 | -13.06 |
| Rb3 | -56.022 | +0.27 | -8.51 | -11.98 |
| Li1 | -39.920 | -0.03 | -11.91 | -15.78 |
| Li2 | -39.990 | +0.03 | -11.75 | -15.59 |
| Tl1 | -53.902 | -0.03 | -8.64 | -12.79 |
| Tl2 | -53.968 | +0.03 | -8.07 | -12.07 |
| Ag1 | -93.089 | -0.02 | -9.24 | -14.27 |
| Ag2 | -93.119 | +0.02 | -9.36 | -14.43 |
| Sb1 | -88.717 | -0.01 | -30.26 | -48.85 |
| Sb2 | -88.815 | +0.09 | -30.30 | -48.80 |
| Sb3 | -88.614 | -0.11 | -30.50 | -49.03 |
| Sb4 | -88.697 | -0.03 | -30.50 | -49.20 |
| Sb5 | -88.794 | +0.07 | -30.45 | -48.87 |
| Sb6 | -88.791 | +0.06 | -29.76 | -48.21 |
| Sb7 | -88.707 | -0.02 | -30.63 | -49.20 |
| Sb8 | -88.779 | +0.05 | -30.75 | -49.40 |
| Sb9 | -88.641 | -0.09 | -30.14 | -48.68 |
| O1 | -119.675 | +0.24 | +16.83 | +26.27 |
| O2 | -119.659 | +0.22 | +16.02 | +24.67 |
| O3 | -118.914 | -0.52 | +16.14 | +26.30 |
| O4 | -119.529 | +0.09 | +15.85 | +24.74 |
| O5 | -119.521 | +0.08 | +16.53 | +25.85 |
| O6 | -119.245 | -0.19 | +17.13 | +27.11 |
| O7 | -119.590 | +0.15 | +16.07 | +25.98 |
| O8 | -119.367 | -0.07 | +15.58 | +25.18 |
| O9 | -119.210 | -0.23 | +15.83 | +26.71 |
| O10 | -119.384 | -0.05 | +15.32 | +25.15 |
| O11 | -119.780 | +0.34 | +14.56 | +24.18 |
| O12 | -118.940 | -0.50 | +16.49 | +26.74 |
| O13 | -119.812 | +0.37 | +15.30 | +25.11 |
| O14 | -119.441 | 0.00 | +15.61 | +25.57 |
| O15 | -119.421 | -0.02 | +17.09 | +27.19 |
| O16 | -119.586 | +0.15 | +16.12 | +26.29 |
| O17 | -119.474 | +0.04 | +15.74 | +25.59 |
| O18 | -119.348 | -0.09 | +17.01 | +26.99 |
| O19 | -119.508 | +0.07 | +15.50 | +25.55 |
| O20 | -119.976 | +0.54 | +14.77 | +24.46 |
| O21 | -118.990 | -0.45 | +16.27 | +26.59 |
| O22 | -119.709 | +0.27 | +14.99 | +24.83 |
| O23 | -119.284 | -0.15 | +15.22 | +25.28 |
| O24 | -119.250 | -0.19 | +15.97 | +26.87 |
| O25 | -119.552 | +0.12 | +16.14 | +26.06 |
| O26 | -119.442 | 0.00 | +15.71 | +25.50 |
| O27 | -119.202 | -0.24 | +17.03 | +26.98 |

The Madelung potentials are Ewald sums over point charges at the other nuclei. A higher one binds electrons more tightly, but it leaves out the atom's own charge and the shapes of its neighbours, so it need not follow small shifts. Their energy, E = ½ Σ qV, is -16.02 eV per atom with the Bader charges and -41.33 with the nominal ones.

## Thermal expansion and heat capacity of polymorph S29

The phonons here are calculated in the learned interatomic potential that was used for the structure search.

A harmonic crystal doesn't expand. A real one does because its frequencies change with strain, so that straining it can lower the phonons' free energy at the cost of some elastic energy. Two routes are taken. The first expands to first order about the static structure, which gives every direction. The second finds the least of the free energy over several volumes, which also gives the bulk modulus against temperature, but it keeps the static shape of the cell at each volume. Neither includes the change of frequency that the phonons' own amplitudes bring.

### Polymorph S29

The structure (P1, 45 atoms) was taken from DFT and relaxed again in the learned potential, since phonons need a structure at rest in the forces that are used. Its volume went from 13.874 to 13.761 Å³ per atom, a change of −0.8%, and the furthest that an atom moved within the cell was 0.140 Å. The conventional cell is then a = 8.151, b = 9.043 and c = 9.592 Å, with α = 71.7°, β = 88.9° and γ = 68.1°.

The force constants come from moving each of the 45 atoms of the primitive cell by ±0.02 Å along three axes, in a supercell of 3195 atoms whose shortest repeat is 36.6 Å. On a mesh of 8×8×6 wave vectors, which avoids Γ, the frequencies reach 26.35 THz and average 10.65 THz. As interpolated, the lowest is imaginary, at 0.22i THz, and the 0.00% of the modes that are imaginary or under 0.1 THz are left out of every sum.

The softest interpolated modes were calculated again in supercells that hold their wave vectors, which are given in the conventional cell's reciprocal axes.

| q | Atoms in the supercell | Lowest mode as interpolated (THz) | Calculated directly (THz) |
| --- | --- | --- | --- |
| (−1/10, 1/10, 1/10) | 450 | 0.14i | 0.45 |
| (0, 1/8, 1/8) | 360 | 0.06i | 0.35 |

The mesh's modes are spread as follows, per atom of the crystal. Each mode is divided among the elements by their shares of its kinetic energy.

| Frequency (THz) | All | Li | O | Rb | Ag | Sb | Tl |
| --- | --- | --- | --- | --- | --- | --- | --- |
| 0.00 to 0.88 | 0.0463 | 0.0001 | 0.0020 | 0.0041 | 0.0196 | 0.0047 | 0.0158 |
| 0.88 to 1.76 | 0.1476 | 0.0004 | 0.0067 | 0.0181 | 0.0437 | 0.0161 | 0.0626 |
| 1.76 to 2.64 | 0.1510 | 0.0013 | 0.0149 | 0.0561 | 0.0200 | 0.0350 | 0.0236 |
| 2.64 to 3.51 | 0.1816 | 0.0011 | 0.0207 | 0.0672 | 0.0144 | 0.0565 | 0.0217 |
| 3.51 to 4.39 | 0.1528 | 0.0020 | 0.0269 | 0.0289 | 0.0150 | 0.0767 | 0.0033 |
| 4.39 to 5.27 | 0.1549 | 0.0028 | 0.0272 | 0.0221 | 0.0138 | 0.0837 | 0.0053 |
| 5.27 to 6.15 | 0.1014 | 0.0075 | 0.0456 | 0.0016 | 0.0026 | 0.0438 | 0.0003 |
| 6.15 to 7.03 | 0.1198 | 0.0059 | 0.0729 | 0.0008 | 0.0013 | 0.0387 | 0.0002 |
| 7.03 to 7.91 | 0.1325 | 0.0061 | 0.0854 | 0.0004 | 0.0006 | 0.0400 | 0.0001 |
| 7.91 to 8.79 | 0.0975 | 0.0031 | 0.0607 | 0.0001 | 0.0003 | 0.0333 | 0.0001 |
| 8.79 to 9.66 | 0.1189 | 0.0065 | 0.0834 | 0.0001 | 0.0003 | 0.0285 | 0.0000 |
| 9.66 to 10.54 | 0.1219 | 0.0077 | 0.0813 | 0.0001 | 0.0004 | 0.0323 | 0.0000 |
| 10.54 to 11.42 | 0.1253 | 0.0146 | 0.0896 | 0.0001 | 0.0005 | 0.0206 | 0.0000 |
| 11.42 to 12.30 | 0.0956 | 0.0108 | 0.0725 | 0.0000 | 0.0001 | 0.0121 | 0.0000 |
| 12.30 to 13.18 | 0.1041 | 0.0130 | 0.0844 | 0.0000 | 0.0003 | 0.0064 | 0.0000 |
| 13.18 to 14.06 | 0.1340 | 0.0141 | 0.1100 | 0.0000 | 0.0002 | 0.0097 | 0.0000 |
| 14.06 to 14.94 | 0.1324 | 0.0080 | 0.1156 | 0.0000 | 0.0001 | 0.0087 | 0.0000 |
| 14.94 to 15.81 | 0.1469 | 0.0128 | 0.1237 | 0.0000 | 0.0000 | 0.0102 | 0.0000 |
| 15.81 to 16.69 | 0.1113 | 0.0058 | 0.0965 | 0.0000 | 0.0000 | 0.0090 | 0.0000 |
| 16.69 to 17.57 | 0.1187 | 0.0053 | 0.1056 | 0.0000 | 0.0000 | 0.0078 | 0.0000 |
| 17.57 to 18.45 | 0.1458 | 0.0024 | 0.1356 | 0.0000 | 0.0001 | 0.0077 | 0.0000 |
| 18.45 to 19.33 | 0.1126 | 0.0009 | 0.1052 | 0.0000 | 0.0000 | 0.0065 | 0.0000 |
| 19.33 to 20.21 | 0.0447 | 0.0004 | 0.0405 | 0.0000 | 0.0000 | 0.0037 | 0.0000 |
| 20.21 to 21.08 | 0.0023 | 0.0001 | 0.0019 | 0.0000 | 0.0000 | 0.0003 | 0.0000 |
| 21.08 to 21.96 | 0.0422 | 0.0002 | 0.0402 | 0.0000 | 0.0000 | 0.0019 | 0.0000 |
| 21.96 to 22.84 | 0.0378 | 0.0002 | 0.0361 | 0.0000 | 0.0000 | 0.0016 | 0.0000 |
| 22.84 to 23.72 | 0.0535 | 0.0002 | 0.0513 | 0.0000 | 0.0000 | 0.0019 | 0.0000 |
| 23.72 to 24.60 | 0.0234 | 0.0001 | 0.0223 | 0.0000 | 0.0000 | 0.0010 | 0.0000 |
| 24.60 to 25.48 | 0.0297 | 0.0000 | 0.0287 | 0.0000 | 0.0000 | 0.0010 | 0.0000 |
| 25.48 to 26.36 | 0.0133 | 0.0000 | 0.0127 | 0.0000 | 0.0000 | 0.0006 | 0.0000 |

#### Heat capacity and entropy

With x = hν/kT, a mode adds k·x²eˣ/(eˣ − 1)² to the heat capacity, k[x/(eˣ − 1) − ln(1 − e⁻ˣ)] to the entropy, and hν/2 + kT ln(1 − e⁻ˣ) to the free energy. These are averaged over the mesh, and given per atom. The mean square frequency is 154.87 THz², which corresponds to a Debye temperature of (h/k)·√(5⟨ν²⟩/3) = 771 K.

| T (K) | Free energy (meV) | Energy (meV) | Entropy (k) | Cv (k) | Cv (J/(g K)) |
| --- | --- | --- | --- | --- | --- |
| 0 | 66.08 | 66.08 | 0.0000 | 0.0000 | 0.0000 |
| 30 | 65.96 | 66.32 | 0.1387 | 0.2527 | 0.0390 |
| 40 | 65.80 | 66.59 | 0.2279 | 0.3728 | 0.0576 |
| 50 | 65.57 | 66.96 | 0.3236 | 0.4885 | 0.0754 |
| 75 | 64.60 | 68.31 | 0.5732 | 0.7559 | 0.1167 |
| 100 | 63.09 | 70.20 | 0.8248 | 1.0026 | 0.1548 |
| 125 | 61.05 | 72.61 | 1.0737 | 1.2345 | 0.1907 |
| 150 | 58.47 | 75.51 | 1.3180 | 1.4490 | 0.2238 |
| 200 | 51.77 | 82.57 | 1.7868 | 1.8123 | 0.2799 |
| 250 | 43.12 | 91.00 | 2.2222 | 2.0866 | 0.3223 |
| 300 | 32.67 | 100.44 | 2.6214 | 2.2875 | 0.3533 |
| 350 | 20.58 | 110.63 | 2.9856 | 2.4344 | 0.3760 |
| 400 | 6.99 | 121.37 | 3.3181 | 2.5431 | 0.3928 |
| 450 | −7.97 | 132.51 | 3.6226 | 2.6248 | 0.4054 |
| 500 | −24.19 | 143.96 | 3.9025 | 2.6873 | 0.4150 |
| 600 | −60.02 | 167.52 | 4.4008 | 2.7743 | 0.4285 |
| 700 | −99.85 | 191.68 | 4.8329 | 2.8301 | 0.4371 |
| 800 | −143.17 | 216.24 | 5.2135 | 2.8678 | 0.4429 |
| 900 | −189.58 | 241.08 | 5.5529 | 2.8944 | 0.4470 |
| 1000 | −238.77 | 266.11 | 5.8589 | 2.9137 | 0.4500 |

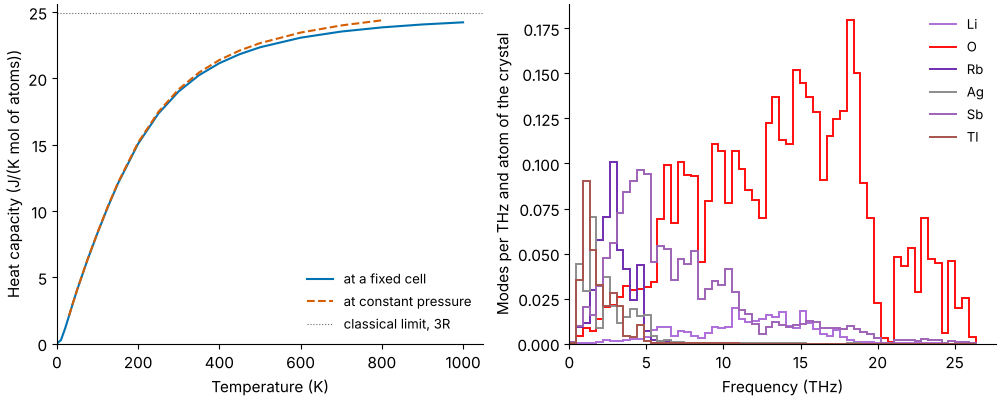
The lattice's heat capacity in S29 (left), and the density of the phonons from which it comes, divided among the elements by their shares of each mode's kinetic energy (right). The curve at constant pressure ends before the strain from warming passes 1.7% in the mean or 3% in one direction.

#### Stiffness

The cell was strained by ±0.6% in each of the six Voigt directions, with shears as engineering strains, and its atoms were relaxed each time. x, y and z are the Cartesian axes in which the conventional cell's unit vectors are a = (1.000, −0.002, −0.004), b = (0.374, 0.927, −0.001), c = (0.024, 0.330, 0.944). Stresses are in GPa, and positive in tension.

| Strain | xx | yy | zz | yz | xz | xy | Energy (meV/atom) | Largest shift (Å) |
| --- | --- | --- | --- | --- | --- | --- | --- | --- |
| +xx | 0.380 | 0.299 | 0.328 | 0.020 | 0.152 | 0.071 | 0.097 | 0.066 |
| −xx | −0.367 | −0.300 | −0.318 | −0.019 | −0.153 | −0.079 | 0.096 | 0.105 |
| +yy | 0.293 | 1.634 | 0.168 | −0.060 | −0.028 | 0.493 | 0.423 | 0.017 |
| −yy | −0.307 | −1.678 | −0.177 | 0.058 | 0.029 | −0.512 | 0.431 | 0.016 |
| +zz | 0.320 | 0.160 | 0.823 | −0.064 | 0.153 | −0.088 | 0.215 | 0.063 |
| −zz | −0.330 | −0.185 | −0.889 | 0.063 | −0.154 | 0.084 | 0.226 | 0.076 |
| +yz | 0.019 | −0.058 | −0.066 | 0.279 | −0.045 | 0.097 | 0.072 | 0.013 |
| −yz | −0.019 | 0.059 | 0.063 | −0.282 | 0.047 | −0.096 | 0.073 | 0.012 |
| +xz | 0.152 | −0.030 | 0.151 | −0.045 | 0.374 | −0.021 | 0.097 | 0.016 |
| −xz | −0.154 | 0.027 | −0.159 | 0.047 | −0.373 | 0.021 | 0.097 | 0.016 |
| +xy | 0.076 | 0.501 | −0.085 | 0.096 | −0.020 | 0.327 | 0.084 | 0.036 |
| −xy | −0.072 | −0.505 | 0.086 | −0.097 | 0.022 | −0.328 | 0.085 | 0.028 |

Each column of the stiffness is the difference between two such stresses over 0.012. So C₁₁ = (0.380 − (−0.367))/0.012 = 62.2 GPa. Making the matrix symmetric and giving it the relaxed structure's symmetry changes no entry by more than 0.2 GPa.

| C (GPa) | xx | yy | zz | yz | xz | xy |
| --- | --- | --- | --- | --- | --- | --- |
| xx | 62.2 | 49.9 | 54.0 | 3.2 | 25.5 | 12.4 |
| yy | 49.9 | 276.0 | 28.7 | −9.8 | −4.8 | 83.8 |
| zz | 54.0 | 28.7 | 142.7 | −10.7 | 25.7 | −14.3 |
| yz | 3.2 | −9.8 | −10.7 | 46.7 | −7.7 | 16.1 |
| xz | 25.5 | −4.8 | 25.7 | −7.7 | 62.3 | −3.5 |
| xy | 12.4 | 83.8 | −14.3 | 16.1 | −3.5 | 54.6 |

Its least eigenvalue is 13.1 GPa, so it resists every strain. Its inverse is the compliance S, and one over the sum of S's upper left nine entries is the static bulk modulus under even pressure, 45.7 GPa.

#### Grüneisen parameters

The force constants were calculated again in each of the twelve strained cells. A mode with eigenvector e and angular frequency ω then has γᵢ = −⟨e|∂D/∂εᵢ|e⟩/(2ω²) = −∂ln ω/∂εᵢ, where D is the dynamical matrix, and its volume parameter is the mean of γ along x, y and z. The optical modes at Γ are these. Modes within 0.005 THz share their mean. No separate long-range electric term is added to the phonons, so the splitting of longitudinal from transverse optical modes is missing at Γ and rough near it.

| Mode | THz | Mostly | γ xx | γ yy | γ zz | γ volume |
| --- | --- | --- | --- | --- | --- | --- |
| 4 | 0.77 | Ag 75% | −41.24 | −5.26 | −31.75 | −26.08 |
| 5 | 0.87 | Tl 58% | −10.56 | 3.82 | −2.51 | −3.08 |
| 6 | 1.19 | Tl 89% | −2.23 | −0.15 | 6.62 | 1.41 |
| 7 | 1.25 | Tl 75% | 0.42 | 2.38 | 2.22 | 1.67 |
| 8 | 1.34 | Ag 60% | −4.02 | 1.76 | −0.77 | −1.01 |
| 9 | 1.55 | Ag 75% | −2.93 | 0.47 | 0.68 | −0.59 |
| 10 | 1.73 | Rb 49% | −1.65 | 2.77 | 2.15 | 1.09 |
| 11 | 1.78 | Tl 65% | 0.45 | 1.98 | 3.16 | 1.86 |
| 12 | 1.94 | Rb 58% | 0.53 | 1.15 | 2.51 | 1.40 |
| 13 | 1.98 | Tl 42% | −0.16 | 1.65 | 3.29 | 1.59 |
| 14 | 2.37 | Rb 26% | 0.08 | 1.26 | 2.24 | 1.19 |
| 15 | 2.53 | Ag 53% | 1.93 | 3.06 | 1.93 | 2.31 |
| 16 | 2.55 | Rb 64% | 3.52 | 1.95 | 0.88 | 2.12 |
| 17 | 2.64 | Sb 55% | 0.93 | 0.72 | 0.33 | 0.66 |
| 18 | 2.70 | Rb 59% | 1.06 | 1.11 | 0.95 | 1.04 |
| 19 | 2.70 | Sb 65% | 1.06 | 1.11 | 0.95 | 1.04 |
| 20 | 2.81 | Rb 71% | 1.97 | 2.69 | 2.87 | 2.51 |
| 21 | 3.10 | Tl 40% | 2.14 | 2.02 | 1.81 | 1.99 |
| 22 | 3.20 | Rb 45% | 1.42 | 1.79 | 1.31 | 1.51 |
| 23 | 3.38 | Sb 38% | 0.24 | 0.82 | 1.70 | 0.92 |
| 24 | 3.47 | Rb 39% | 1.76 | 1.99 | 2.96 | 2.24 |
| 25 | 3.57 | Sb 60% | 0.38 | 0.97 | 2.41 | 1.25 |
| 26 | 3.63 | Sb 42% | 0.49 | −0.03 | 1.95 | 0.81 |
| 27 | 3.86 | Sb 63% | 0.54 | −0.50 | 1.46 | 0.50 |
| 28 | 3.90 | Sb 44% | 0.42 | 0.56 | 2.15 | 1.04 |
| 29 | 4.07 | Rb 41% | 0.62 | 1.04 | 2.54 | 1.40 |
| 30 | 4.08 | Sb 66% | 0.46 | −0.52 | 1.52 | 0.49 |
| 31 | 4.18 | Sb 61% | 0.30 | 0.24 | 1.33 | 0.63 |
| 32 | 4.35 | Sb 43% | 0.66 | 0.47 | 1.56 | 0.90 |
| 33 | 4.46 | Rb 69% | 1.73 | 2.63 | −0.15 | 1.40 |
| 34 | 4.67 | Sb 49% | 0.27 | 0.46 | 1.60 | 0.78 |
| 35 | 4.79 | Sb 69% | 0.30 | 0.30 | 1.40 | 0.66 |
| 36 | 4.96 | Sb 56% | −0.10 | 0.84 | 0.90 | 0.55 |
| 37 | 5.06 | Sb 63% | 0.33 | 0.43 | 1.05 | 0.60 |
| 38 | 5.42 | Sb 64% | 0.13 | 0.12 | 1.07 | 0.44 |
| 39 | 5.62 | Sb 58% | 0.51 | 0.46 | 2.20 | 1.06 |
| 40 | 5.80 | Sb 46% | 0.45 | 0.96 | 2.41 | 1.28 |
| 41 | 6.04 | O 73% | −0.20 | 1.03 | 0.53 | 0.45 |
| 42 | 6.15 | O 86% | −0.29 | 0.85 | −0.08 | 0.16 |
| 43 | 6.17 | O 64% | 0.28 | 1.23 | 0.74 | 0.75 |
| 44 | 6.49 | O 58% | −0.19 | 0.94 | 0.46 | 0.40 |
| 45 | 6.68 | O 46% | 0.50 | 1.01 | 1.22 | 0.91 |
| 46 | 6.75 | O 82% | −0.52 | 1.72 | −0.14 | 0.35 |
| 47 | 7.02 | O 69% | −0.13 | 1.46 | 0.58 | 0.64 |
| 48 | 7.12 | O 71% | −0.35 | 1.53 | 0.38 | 0.52 |
| 49 | 7.13 | O 70% | −0.44 | 1.35 | 0.33 | 0.42 |
| 50 | 7.36 | O 66% | −0.26 | 1.47 | −0.12 | 0.36 |
| 51 | 7.54 | O 73% | 0.49 | 0.66 | 0.82 | 0.66 |
| 52 | 7.65 | O 76% | 0.11 | 0.27 | 0.41 | 0.26 |
| 53 | 7.78 | O 48% | 0.04 | 0.28 | 0.82 | 0.38 |
| 54 | 7.91 | O 74% | 0.31 | 0.61 | 1.43 | 0.78 |
| 55 | 8.08 | O 56% | −0.02 | 1.01 | 0.73 | 0.57 |
| 56 | 8.38 | Sb 56% | 0.17 | 1.22 | 0.55 | 0.65 |
| 57 | 8.40 | O 73% | 0.18 | 0.65 | 0.75 | 0.53 |
| 58 | 8.98 | O 67% | 0.37 | 0.08 | 0.53 | 0.33 |
| 59 | 9.00 | Sb 55% | 0.15 | 1.14 | −0.05 | 0.41 |
| 60 | 9.17 | Sb 55% | 0.10 | 1.11 | 0.04 | 0.42 |
| 61 | 9.28 | O 61% | 0.32 | 1.01 | 0.71 | 0.68 |
| 62 | 9.31 | Sb 52% | −0.03 | 0.83 | −0.25 | 0.18 |
| 63 | 9.33 | O 62% | 0.07 | 0.74 | 0.15 | 0.32 |
| 64 | 9.54 | O 65% | 0.23 | 0.69 | 0.40 | 0.44 |
| 65 | 9.67 | O 80% | 0.56 | 0.70 | 0.88 | 0.71 |
| 66 | 9.79 | O 64% | 0.47 | 0.61 | 0.91 | 0.67 |
| 67 | 9.97 | O 76% | 0.79 | 0.72 | 1.32 | 0.94 |
| 68 | 10.13 | O 69% | 0.34 | 0.66 | 0.53 | 0.51 |
| 69 | 10.22 | O 69% | 0.86 | 1.13 | 1.10 | 1.03 |
| 70 | 10.46 | O 76% | 0.55 | 0.77 | 1.33 | 0.88 |
| 71 | 10.77 | O 67% | 0.39 | 0.49 | −0.79 | 0.03 |
| 72 | 11.11 | O 79% | 0.60 | 0.89 | 0.94 | 0.81 |
| 73 | 11.20 | O 72% | 0.22 | 0.49 | 0.16 | 0.29 |
| 74 | 11.27 | O 82% | 0.50 | 0.85 | 0.57 | 0.64 |
| 75 | 11.40 | O 76% | 0.24 | 0.56 | 0.59 | 0.46 |
| 76 | 11.56 | O 74% | 0.50 | 0.96 | 1.11 | 0.86 |
| 77 | 11.63 | O 83% | 0.58 | 0.99 | 1.13 | 0.90 |
| 78 | 12.09 | O 89% | 0.45 | 0.99 | 1.26 | 0.90 |
| 79 | 12.52 | O 72% | 1.14 | 0.79 | 0.54 | 0.83 |
| 80 | 12.60 | O 91% | 0.53 | 1.54 | 0.45 | 0.84 |
| 81 | 12.74 | O 74% | 0.81 | 1.21 | 0.57 | 0.86 |
| 82 | 12.94 | O 80% | 0.54 | 0.93 | 0.42 | 0.63 |
| 83 | 12.99 | O 74% | 1.13 | 1.02 | 0.79 | 0.98 |
| 84 | 13.12 | O 94% | 0.54 | 2.06 | 0.13 | 0.91 |
| 85 | 13.24 | O 86% | 0.92 | 1.09 | 0.67 | 0.90 |
| 86 | 13.33 | O 80% | 0.20 | 0.55 | −0.47 | 0.09 |
| 87 | 13.50 | O 77% | 0.84 | 1.59 | 0.60 | 1.01 |
| 88 | 13.56 | O 86% | 0.72 | 1.87 | 0.69 | 1.09 |
| 89 | 13.74 | O 67% | 0.09 | 0.58 | −0.42 | 0.08 |
| 90 | 13.97 | O 75% | 0.37 | 0.60 | 0.31 | 0.43 |
| 91 | 14.07 | O 85% | 0.21 | 1.11 | 0.34 | 0.55 |
| 92 | 14.35 | O 91% | 0.28 | 1.87 | 0.18 | 0.78 |
| 93 | 14.55 | O 89% | 0.35 | 1.69 | 0.11 | 0.71 |
| 94 | 14.69 | O 85% | 0.14 | 1.53 | −0.17 | 0.50 |
| 95 | 14.82 | O 87% | 0.57 | 1.92 | −0.01 | 0.83 |
| 96 | 14.88 | O 86% | 0.13 | 1.77 | −0.22 | 0.56 |
| 97 | 15.02 | O 89% | 0.16 | 1.67 | 0.05 | 0.63 |
| 98 | 15.30 | O 74% | 0.03 | 1.29 | −0.64 | 0.23 |
| 99 | 15.43 | O 84% | 0.43 | 1.93 | 0.11 | 0.83 |
| 100 | 15.51 | O 88% | 0.45 | 1.99 | 0.25 | 0.90 |
| 101 | 15.57 | O 76% | 0.39 | 1.67 | −0.21 | 0.62 |
| 102 | 15.71 | O 88% | 0.36 | 1.91 | 0.40 | 0.89 |
| 103 | 15.81 | O 89% | 0.44 | 1.83 | 0.16 | 0.81 |
| 104 | 15.96 | O 84% | 0.25 | 1.89 | 0.16 | 0.77 |
| 105 | 16.06 | O 92% | 0.51 | 1.98 | 0.43 | 0.97 |
| 106 | 16.16 | O 83% | 0.37 | 1.56 | 0.06 | 0.66 |
| 107 | 16.57 | O 90% | 0.22 | 1.82 | 0.14 | 0.73 |
| 108 | 16.72 | O 96% | 0.25 | 1.89 | 0.14 | 0.76 |
| 109 | 16.90 | O 85% | 0.37 | 1.67 | 0.12 | 0.72 |
| 110 | 17.21 | O 94% | 0.34 | 1.59 | 0.20 | 0.71 |
| 111 | 17.33 | O 93% | 0.37 | 1.23 | 0.42 | 0.67 |
| 112 | 17.36 | O 97% | 0.37 | 1.36 | 0.35 | 0.69 |
| 113 | 17.54 | O 96% | 0.25 | 1.50 | 0.32 | 0.69 |
| 114 | 17.63 | O 80% | 0.39 | 1.21 | 0.11 | 0.57 |
| 115 | 17.84 | O 87% | 0.26 | 1.11 | 0.21 | 0.52 |
| 116 | 18.04 | O 93% | 0.20 | 1.05 | 0.27 | 0.51 |
| 117 | 18.06 | O 91% | 0.26 | 1.16 | 0.23 | 0.55 |
| 118 | 18.31 | O 93% | 0.36 | 1.13 | 0.33 | 0.61 |
| 119 | 18.36 | O 96% | 0.26 | 1.00 | 0.40 | 0.55 |
| 120 | 18.45 | O 92% | 0.32 | 1.26 | 0.36 | 0.65 |
| 121 | 18.50 | O 92% | 0.30 | 1.22 | 0.47 | 0.66 |
| 122 | 18.67 | O 93% | 0.33 | 1.22 | 0.40 | 0.65 |
| 123 | 18.86 | O 95% | 0.28 | 1.10 | 0.37 | 0.58 |
| 124 | 18.98 | O 92% | 0.30 | 1.48 | 0.52 | 0.77 |
| 125 | 19.15 | O 93% | 0.32 | 1.16 | 0.38 | 0.62 |
| 126 | 19.65 | O 96% | 0.22 | 0.82 | 0.41 | 0.48 |
| 127 | 21.26 | O 95% | 0.61 | 0.25 | 0.81 | 0.56 |
| 128 | 21.70 | O 95% | 0.14 | 0.09 | 0.66 | 0.30 |
| 129 | 22.16 | O 96% | 0.36 | 0.28 | 0.59 | 0.41 |
| 130 | 22.43 | O 95% | 0.13 | 0.05 | 0.65 | 0.28 |
| 131 | 23.23 | O 96% | 0.93 | 0.02 | 1.53 | 0.83 |
| 132 | 23.27 | O 97% | 0.23 | 0.22 | 0.57 | 0.34 |
| 133 | 23.76 | O 96% | 0.14 | 0.13 | 0.56 | 0.28 |
| 134 | 24.60 | O 97% | 1.00 | 0.33 | 1.69 | 1.01 |
| 135 | 25.47 | O 97% | 0.99 | 0.23 | 1.62 | 0.95 |

Over the whole mesh, with the branches numbered by frequency at each wave vector:

| Branch | Range (THz) | Mean γ | Its standard deviation | Heat capacity at 300 K (k) | Mostly |
| --- | --- | --- | --- | --- | --- |
| 1 | 0.22i to 0.76 | −19.54 | 8.90 | 0.994 | Ag 56% |
| 2 | 0.38 to 0.90 | −6.18 | 7.13 | 0.999 | Tl 50% |
| 3 | 0.58 to 1.15 | −1.51 | 5.01 | 0.998 | Tl 51% |
| 4 | 0.80 to 1.22 | 0.18 | 3.42 | 0.997 | Tl 60% |
| 5 | 0.92 to 1.36 | 0.62 | 0.82 | 0.997 | Tl 51% |
| 6 | 1.18 to 1.44 | 0.61 | 0.64 | 0.996 | Ag 40% |
| 7 | 1.25 to 1.57 | 0.27 | 0.69 | 0.996 | Ag 47% |
| 8 | 1.35 to 1.66 | 0.37 | 0.63 | 0.995 | Ag 40% |
| 9 | 1.54 to 1.93 | 1.38 | 0.68 | 0.994 | Rb 46% |
| 10 | 1.62 to 2.13 | 1.38 | 0.47 | 0.992 | Rb 40% |
| 11 | 1.78 to 2.29 | 1.32 | 0.40 | 0.991 | Rb 39% |
| 12 | 1.91 to 2.46 | 1.46 | 0.41 | 0.990 | Rb 35% |
| 13 | 2.01 to 2.57 | 1.38 | 0.42 | 0.989 | Rb 34% |
| 14 | 2.18 to 2.63 | 1.70 | 0.48 | 0.987 | Rb 37% |
| 15 | 2.42 to 2.69 | 2.07 | 0.34 | 0.986 | Rb 37% |
| 16 | 2.52 to 2.77 | 2.00 | 0.32 | 0.985 | Rb 35% |
| 17 | 2.59 to 2.86 | 1.94 | 0.47 | 0.984 | Rb 48% |
| 18 | 2.70 to 2.94 | 2.07 | 0.43 | 0.983 | Rb 57% |
| 19 | 2.77 to 3.06 | 1.69 | 0.51 | 0.982 | Rb 44% |
| 20 | 2.82 to 3.15 | 1.29 | 0.46 | 0.981 | Sb 37% |
| 21 | 2.98 to 3.39 | 1.26 | 0.35 | 0.979 | Sb 36% |
| 22 | 3.10 to 3.54 | 1.28 | 0.36 | 0.978 | Sb 35% |
| 23 | 3.17 to 3.70 | 1.04 | 0.51 | 0.976 | Sb 40% |
| 24 | 3.27 to 3.84 | 0.91 | 0.56 | 0.974 | Sb 46% |
| 25 | 3.33 to 3.96 | 0.98 | 0.52 | 0.972 | Sb 47% |
| 26 | 3.48 to 4.16 | 0.87 | 0.40 | 0.970 | Sb 51% |
| 27 | 3.58 to 4.24 | 0.94 | 0.38 | 0.969 | Sb 51% |
| 28 | 3.68 to 4.34 | 0.96 | 0.37 | 0.967 | Sb 50% |
| 29 | 3.83 to 4.43 | 0.96 | 0.34 | 0.965 | Sb 49% |
| 30 | 4.01 to 4.50 | 0.81 | 0.32 | 0.962 | Sb 54% |
| 31 | 4.15 to 4.60 | 0.91 | 0.30 | 0.960 | Sb 49% |
| 32 | 4.33 to 4.68 | 1.01 | 0.27 | 0.959 | Sb 39% |
| 33 | 4.43 to 4.74 | 0.95 | 0.31 | 0.957 | Sb 45% |
| 34 | 4.51 to 4.89 | 0.73 | 0.31 | 0.955 | Sb 58% |
| 35 | 4.60 to 5.00 | 0.76 | 0.29 | 0.952 | Sb 58% |
| 36 | 4.80 to 5.08 | 0.44 | 0.25 | 0.949 | Sb 69% |
| 37 | 4.92 to 5.21 | 0.75 | 0.30 | 0.947 | Sb 55% |
| 38 | 5.11 to 5.59 | 0.60 | 0.31 | 0.942 | Sb 57% |
| 39 | 5.23 to 5.78 | 0.96 | 0.41 | 0.937 | Sb 44% |
| 40 | 5.39 to 6.03 | 0.91 | 0.44 | 0.932 | Sb 44% |
| 41 | 5.49 to 6.15 | 0.65 | 0.29 | 0.929 | O 52% |
| 42 | 5.73 to 6.24 | 0.62 | 0.33 | 0.925 | O 57% |
| 43 | 5.82 to 6.31 | 0.55 | 0.28 | 0.923 | O 57% |
| 44 | 6.08 to 6.56 | 0.47 | 0.29 | 0.919 | O 61% |
| 45 | 6.25 to 6.71 | 0.75 | 0.24 | 0.915 | O 57% |
| 46 | 6.34 to 6.93 | 0.53 | 0.18 | 0.911 | O 58% |
| 47 | 6.52 to 7.11 | 0.48 | 0.21 | 0.907 | O 62% |
| 48 | 6.74 to 7.18 | 0.48 | 0.11 | 0.902 | O 64% |
| 49 | 6.98 to 7.35 | 0.41 | 0.15 | 0.897 | O 66% |
| 50 | 7.11 to 7.47 | 0.38 | 0.16 | 0.894 | O 63% |
| 51 | 7.26 to 7.64 | 0.40 | 0.26 | 0.890 | O 66% |
| 52 | 7.41 to 7.82 | 0.45 | 0.20 | 0.885 | O 67% |
| 53 | 7.61 to 7.88 | 0.44 | 0.12 | 0.881 | O 63% |
| 54 | 7.81 to 8.02 | 0.49 | 0.14 | 0.877 | O 61% |
| 55 | 7.95 to 8.16 | 0.41 | 0.18 | 0.873 | O 61% |
| 56 | 8.05 to 8.44 | 0.50 | 0.14 | 0.869 | O 62% |
| 57 | 8.19 to 8.73 | 0.53 | 0.10 | 0.863 | O 61% |
| 58 | 8.44 to 8.90 | 0.48 | 0.13 | 0.854 | O 60% |
| 59 | 8.73 to 9.09 | 0.54 | 0.10 | 0.847 | O 63% |
| 60 | 8.99 to 9.25 | 0.44 | 0.13 | 0.840 | O 79% |
| 61 | 9.10 to 9.39 | 0.54 | 0.14 | 0.835 | O 74% |
| 62 | 9.29 to 9.53 | 0.44 | 0.12 | 0.831 | O 69% |
| 63 | 9.43 to 9.68 | 0.48 | 0.12 | 0.826 | O 74% |
| 64 | 9.48 to 9.87 | 0.53 | 0.12 | 0.821 | O 76% |
| 65 | 9.64 to 10.00 | 0.64 | 0.14 | 0.817 | O 75% |
| 66 | 9.75 to 10.25 | 0.56 | 0.19 | 0.812 | O 63% |
| 67 | 9.94 to 10.45 | 0.52 | 0.21 | 0.805 | O 56% |
| 68 | 9.99 to 10.64 | 0.68 | 0.16 | 0.800 | O 66% |
| 69 | 10.18 to 10.68 | 0.66 | 0.24 | 0.795 | O 63% |
| 70 | 10.49 to 10.87 | 0.58 | 0.33 | 0.788 | O 67% |
| 71 | 10.67 to 11.05 | 0.48 | 0.30 | 0.784 | O 69% |
| 72 | 10.77 to 11.17 | 0.52 | 0.20 | 0.780 | O 71% |
| 73 | 10.93 to 11.28 | 0.75 | 0.18 | 0.774 | O 75% |
| 74 | 11.07 to 11.43 | 0.80 | 0.22 | 0.768 | O 76% |
| 75 | 11.18 to 11.59 | 0.76 | 0.14 | 0.762 | O 73% |
| 76 | 11.47 to 11.79 | 0.81 | 0.12 | 0.757 | O 75% |
| 77 | 11.64 to 12.01 | 0.75 | 0.13 | 0.748 | O 77% |
| 78 | 11.87 to 12.16 | 0.71 | 0.14 | 0.741 | O 82% |
| 79 | 12.14 to 12.59 | 0.82 | 0.12 | 0.732 | O 70% |
| 80 | 12.52 to 12.72 | 0.75 | 0.17 | 0.720 | O 79% |
| 81 | 12.61 to 12.88 | 0.77 | 0.15 | 0.715 | O 79% |
| 82 | 12.83 to 13.04 | 0.84 | 0.18 | 0.708 | O 83% |
| 83 | 12.93 to 13.23 | 0.68 | 0.23 | 0.703 | O 83% |
| 84 | 13.02 to 13.42 | 0.82 | 0.18 | 0.698 | O 86% |
| 85 | 13.16 to 13.51 | 0.68 | 0.22 | 0.692 | O 84% |
| 86 | 13.33 to 13.65 | 0.58 | 0.17 | 0.688 | O 83% |
| 87 | 13.45 to 13.78 | 0.79 | 0.18 | 0.683 | O 83% |
| 88 | 13.56 to 13.91 | 0.72 | 0.20 | 0.679 | O 81% |
| 89 | 13.71 to 14.05 | 0.52 | 0.23 | 0.672 | O 79% |
| 90 | 13.87 to 14.24 | 0.48 | 0.21 | 0.666 | O 80% |
| 91 | 14.10 to 14.36 | 0.72 | 0.16 | 0.660 | O 86% |
| 92 | 14.28 to 14.56 | 0.70 | 0.11 | 0.654 | O 87% |
| 93 | 14.50 to 14.73 | 0.74 | 0.07 | 0.648 | O 89% |
| 94 | 14.60 to 14.90 | 0.73 | 0.15 | 0.643 | O 89% |
| 95 | 14.69 to 14.96 | 0.77 | 0.12 | 0.638 | O 89% |
| 96 | 14.76 to 15.04 | 0.64 | 0.21 | 0.634 | O 84% |
| 97 | 14.98 to 15.22 | 0.56 | 0.20 | 0.629 | O 81% |
| 98 | 15.18 to 15.36 | 0.57 | 0.32 | 0.623 | O 85% |
| 99 | 15.25 to 15.46 | 0.69 | 0.24 | 0.619 | O 85% |
| 100 | 15.35 to 15.57 | 0.67 | 0.24 | 0.615 | O 84% |
| 101 | 15.44 to 15.66 | 0.64 | 0.29 | 0.611 | O 85% |
| 102 | 15.63 to 15.93 | 0.79 | 0.12 | 0.603 | O 87% |
| 103 | 15.77 to 16.16 | 0.74 | 0.17 | 0.598 | O 87% |
| 104 | 15.87 to 16.30 | 0.79 | 0.08 | 0.593 | O 87% |
| 105 | 15.98 to 16.52 | 0.77 | 0.12 | 0.587 | O 86% |
| 106 | 16.17 to 16.66 | 0.73 | 0.11 | 0.581 | O 85% |
| 107 | 16.40 to 16.81 | 0.76 | 0.07 | 0.572 | O 88% |
| 108 | 16.62 to 17.08 | 0.76 | 0.06 | 0.566 | O 89% |
| 109 | 16.76 to 17.31 | 0.77 | 0.08 | 0.559 | O 89% |
| 110 | 16.91 to 17.36 | 0.78 | 0.08 | 0.554 | O 90% |
| 111 | 16.99 to 17.51 | 0.72 | 0.08 | 0.548 | O 88% |
| 112 | 17.23 to 17.73 | 0.70 | 0.06 | 0.543 | O 89% |
| 113 | 17.38 to 17.81 | 0.67 | 0.06 | 0.537 | O 89% |
| 114 | 17.59 to 17.93 | 0.61 | 0.06 | 0.531 | O 92% |
| 115 | 17.80 to 18.04 | 0.53 | 0.07 | 0.525 | O 93% |
| 116 | 17.97 to 18.14 | 0.53 | 0.04 | 0.521 | O 93% |
| 117 | 18.09 to 18.28 | 0.50 | 0.07 | 0.516 | O 94% |
| 118 | 18.17 to 18.38 | 0.58 | 0.04 | 0.512 | O 94% |
| 119 | 18.30 to 18.52 | 0.60 | 0.04 | 0.508 | O 95% |
| 120 | 18.44 to 18.65 | 0.62 | 0.04 | 0.504 | O 94% |
| 121 | 18.53 to 18.77 | 0.62 | 0.03 | 0.500 | O 94% |
| 122 | 18.65 to 18.92 | 0.62 | 0.03 | 0.494 | O 94% |
| 123 | 18.84 to 19.17 | 0.63 | 0.05 | 0.487 | O 93% |
| 124 | 18.99 to 19.50 | 0.67 | 0.06 | 0.480 | O 91% |
| 125 | 19.15 to 19.82 | 0.56 | 0.06 | 0.470 | O 92% |
| 126 | 19.65 to 21.03 | 0.61 | 0.06 | 0.457 | O 89% |
| 127 | 21.15 to 21.32 | 0.52 | 0.02 | 0.414 | O 95% |
| 128 | 21.70 to 22.14 | 0.31 | 0.01 | 0.395 | O 95% |
| 129 | 22.12 to 22.27 | 0.38 | 0.02 | 0.384 | O 96% |
| 130 | 22.43 to 23.08 | 0.33 | 0.05 | 0.367 | O 94% |
| 131 | 23.18 to 23.28 | 0.75 | 0.07 | 0.353 | O 97% |
| 132 | 23.26 to 23.57 | 0.40 | 0.09 | 0.349 | O 96% |
| 133 | 23.71 to 24.33 | 0.25 | 0.03 | 0.333 | O 95% |
| 134 | 24.58 to 24.86 | 0.99 | 0.02 | 0.312 | O 97% |
| 135 | 25.31 to 26.35 | 0.97 | 0.03 | 0.289 | O 96% |

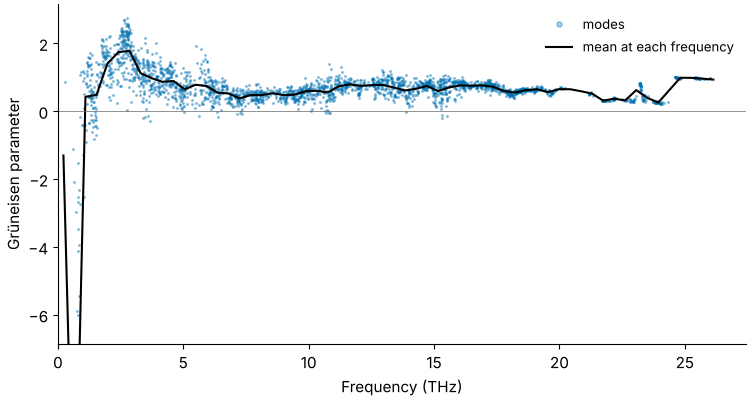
The volume Grüneisen parameters of 2,500 modes of S29 picked at random from the mesh, of which 25 lie outside the plot. A positive one softens as the crystal swells. Modes with a negative one hold 4.4% of the heat capacity at 300 K.

#### Expansion to first order

Warming at a fixed cell builds up a thermal pressure, positive in compression, whose slope with temperature is Σ c·γᵢ/V over the modes, where c is a mode's heat capacity. Letting the cell yield turns that into α = S·Σ c·γ/V. At 300 K, Cv = 2.2875 k per atom and V = 13.761 Å³ per atom, so Cv/V = 2.2950 MPa/K.

| Direction | γ, weighted by heat capacity | Thermal pressure's slope (MPa/K) | α (10⁻⁶/K) |
| --- | --- | --- | --- |
| xx | −0.094 | −0.215 | −34.87 |
| yy | 1.004 | 2.304 | 10.52 |
| zz | 0.565 | 1.298 | 20.59 |
| yz | 0.077 | 0.177 | 11.34 |
| xz | −0.038 | −0.088 | 7.01 |
| xy | 0.332 | 0.763 | 8.26 |

The first three add up to a volume coefficient of −3.8×10⁻⁶/K, and the shears are engineering strains. The tensor's principal values are −35.4, 8.1, 23.5×10⁻⁶/K. Zero-point motion alone swells the static cell by 0.45% in volume. The heat capacity at constant pressure adds T·V·α·C·α, which is 0.0198 k per atom at 300 K.

| T (K) | γ = αBV/Cv | α along a (10⁻⁶/K) | along b | along c | α volume | Volume over the static one (%) | Cp (J/(K mol of atoms)) |
| --- | --- | --- | --- | --- | --- | --- | --- |
| 30 | −3.302 | −29.43 | 1.21 | 10.56 | −18.31 | 0.417 | 2.108 |
| 40 | −2.099 | −30.89 | 1.48 | 12.56 | −17.17 | 0.399 | 3.110 |
| 50 | −1.477 | −31.61 | 1.72 | 14.11 | −15.83 | 0.383 | 4.075 |
| 75 | −0.803 | −32.94 | 2.32 | 16.94 | −13.32 | 0.346 | 6.308 |
| 100 | −0.528 | −33.94 | 2.95 | 18.80 | −11.61 | 0.315 | 8.371 |
| 125 | −0.375 | −34.54 | 3.61 | 20.04 | −10.17 | 0.288 | 10.313 |
| 150 | −0.279 | −34.84 | 4.27 | 20.91 | −8.86 | 0.264 | 12.110 |
| 200 | −0.167 | −35.02 | 5.45 | 22.04 | −6.65 | 0.226 | 15.162 |
| 250 | −0.109 | −34.99 | 6.37 | 22.74 | −4.98 | 0.197 | 17.477 |
| 300 | −0.075 | −34.91 | 7.03 | 23.21 | −3.76 | 0.175 | 19.183 |
| 350 | −0.054 | −34.84 | 7.51 | 23.55 | −2.87 | 0.159 | 20.442 |
| 400 | −0.040 | −34.79 | 7.87 | 23.79 | −2.22 | 0.146 | 21.383 |
| 450 | −0.030 | −34.74 | 8.13 | 23.97 | −1.73 | 0.136 | 22.100 |
| 500 | −0.023 | −34.70 | 8.33 | 24.10 | −1.35 | 0.129 | 22.656 |
| 600 | −0.014 | −34.64 | 8.60 | 24.29 | −0.83 | 0.118 | 23.454 |
| 700 | −0.008 | −34.60 | 8.78 | 24.41 | −0.49 | 0.111 | 23.991 |
| 800 | −0.004 | −34.58 | 8.90 | 24.49 | −0.27 | 0.108 | 24.377 |

Under 30 K the mesh is too coarse for the few modes that count. By 900 K the strain from warming has passed 1.7% in the mean or 3% in one direction, and a theory of first order gives no value.

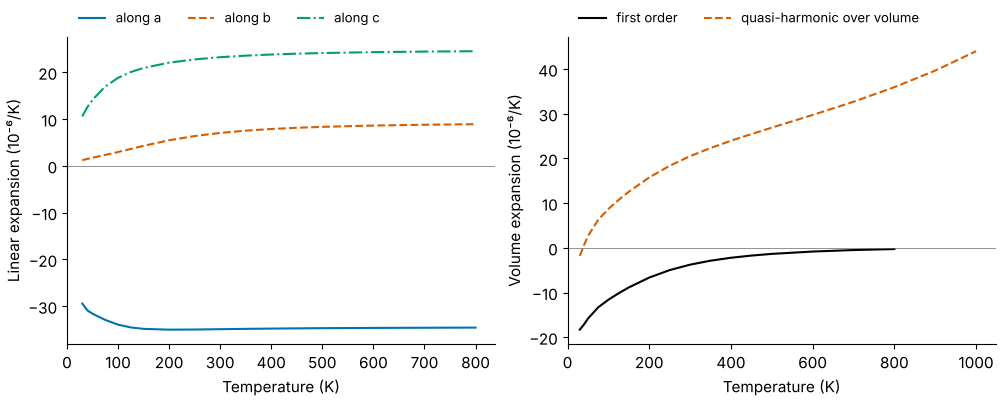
The coefficients of thermal expansion of S29, along the conventional cell's axes to first order (left) and of its volume (right). The first-order curves end before the strain from warming passes 1.7% in the mean or 3% in one direction. The quasi-harmonic curve ends where its least free energy leaves the volumes in the fit, or at 1,000 K.

#### The quasi-harmonic approximation over volume

At each of these volumes the cell's shape and the atoms were relaxed in the static potential, and the phonons were calculated again. Energies are in meV per atom, the static one being measured from the static minimum.

| Change (%) | Volume (Å³/atom) | Static energy | Static pressure (GPa) | Lowest mode (THz) | Mean (THz) | Phonons' free energy at 0 K | 300 K | 600 K | 900 K | In the fit |
| --- | --- | --- | --- | --- | --- | --- | --- | --- | --- | --- |
| −3.5 | 13.280 | 2.65 | 2.206 | 0.16i | 10.811 | 67.07 | 34.71 | −56.41 | −184.31 | no |
| −2.0 | 13.486 | 0.57 | 1.060 | 0.20i | 10.726 | 66.54 | 33.57 | −58.44 | −187.27 | no |
| −1.0 | 13.624 | −0.05 | 0.381 | 0.21i | 10.674 | 66.22 | 32.82 | −59.79 | −189.26 | yes |
| 0.0 | 13.761 | 0.00 | 0.000 | 0.21i | 10.651 | 66.08 | 32.67 | −60.02 | −189.58 | yes |
| 1.0 | 13.899 | 0.20 | −0.473 | 0.22i | 10.618 | 65.87 | 32.42 | −60.42 | −190.15 | yes |
| 2.0 | 14.037 | 0.81 | −0.937 | 0.23i | 10.581 | 65.64 | 32.01 | −61.13 | −191.18 | yes |
| 3.5 | 14.243 | 2.44 | −1.576 | 0.23i | 10.526 | 65.30 | 31.32 | −62.36 | −192.98 | yes |
| 5.0 | 14.449 | 4.84 | −2.145 | 0.23i | 10.474 | 64.98 | 30.62 | −63.63 | −194.84 | yes |
| 7.0 | 14.725 | 9.11 | −2.807 | 0.23i | 10.409 | 64.57 | 29.66 | −65.37 | −197.40 | yes |
| 9.5 | 15.069 | 15.90 | −3.501 | 0.25i | 10.330 | 64.08 | 28.42 | −67.66 | −200.78 | yes |

Modes that are imaginary or under 0.1 THz are left out of the sums, and take their entropy with them. So the fit uses the longest run of volumes round the static one in which a real lowest mode keeps a third of its frequency, the share that is left out changes by under 0.05%, the cell relaxed, and the results lie on smooth curves.

The static energy is fitted by a third-order Birch–Murnaghan curve, which gives the calculated pressures within 0.12 GPa, and the phonons' free energy by a parabola, which misses it at 300 K by at most 0.121 meV per atom. Their sum F is least at the equilibrium volume. There B = V·∂²F/∂V², α = (∂s/∂V)/B with s the entropy, and Cp = Cv + T·V·B·α².

| T (K) | Volume (Å³/atom) | B (GPa) | α volume (10⁻⁶/K) | The same to first order | Cp (J/(K mol of atoms)) |
| --- | --- | --- | --- | --- | --- |
| 0 | 13.8032 | 44.2 | 0.0 | 0.0 | 0.000 |
| 50 | 13.8025 | 43.9 | 2.6 | −15.8 | 4.075 |
| 75 | 13.8039 | 43.6 | 6.3 | −13.3 | 6.297 |
| 100 | 13.8068 | 43.3 | 8.7 | −11.6 | 8.350 |
| 125 | 13.8101 | 43.0 | 10.7 | −10.2 | 10.283 |
| 150 | 13.8141 | 42.6 | 12.6 | −8.9 | 12.071 |
| 200 | 13.8238 | 41.9 | 15.8 | −6.6 | 15.104 |
| 250 | 13.8357 | 41.2 | 18.4 | −5.0 | 17.398 |
| 300 | 13.8491 | 40.4 | 20.5 | −3.8 | 19.082 |
| 350 | 13.8639 | 39.7 | 22.3 | −2.9 | 20.318 |
| 400 | 13.8802 | 38.9 | 24.0 | −2.2 | 21.238 |
| 450 | 13.8971 | 38.2 | 25.5 | −1.7 | 21.935 |
| 500 | 13.9156 | 37.4 | 26.9 | −1.4 | 22.474 |
| 600 | 13.9549 | 35.8 | 29.7 | −0.8 | 23.242 |
| 700 | 13.9986 | 34.1 | 32.7 | −0.5 | 23.761 |
| 800 | 14.0467 | 32.4 | 35.9 | −0.3 | 24.142 |
| 900 | 14.0998 | 30.7 | 39.7 | none | 24.447 |
| 1000 | 14.1587 | 28.9 | 44.0 | none | 24.716 |

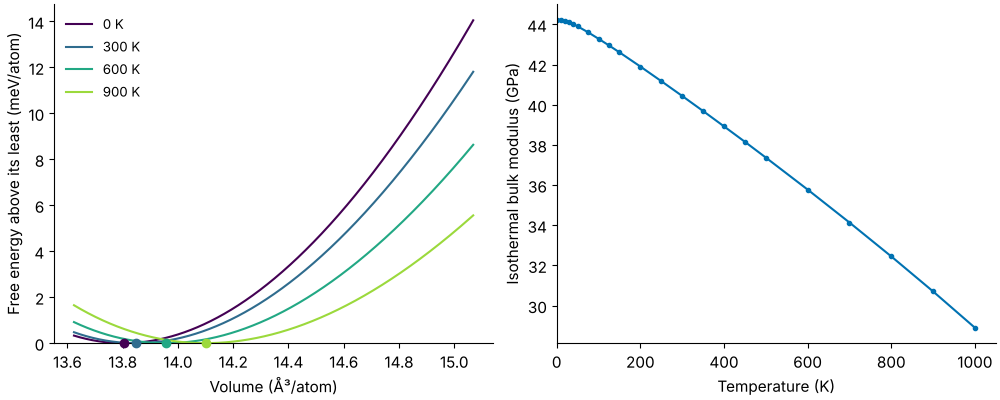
The fitted quasi-harmonic free energy of S29 against volume, each curve measured from its own lowest value, with a dot on each minimum that lies inside the range (left). The bulk modulus is the curvature at the minimum (right).

#### Error bars

A repeat of S29 in a supercell of 1350 atoms had atoms that moved by 0.59 Å under one sign of the xx strain and 0.10 Å under the other, and so fell into another minimum, so it gives no value, and the results are sensitive to those settings.

The fit over volume was repeated without an outer volume.

| Fit | B (GPa) | α volume (10⁻⁶/K) |
| --- | --- | --- |
| All volumes | 40.44 | 20.51 |
| Without the smallest | 46.68 | 21.59 |

| Value | Source | Arithmetic | Change |
| --- | --- | --- | --- |
| Volume expansion, first order (10⁻⁶/K) | the two theories | 20.51 − −3.76 | 24.27 |
| Volume expansion, quasi-harmonic over volume (10⁻⁶/K) | the two theories | −3.76 − 20.51 | −24.27 |
| Volume expansion, quasi-harmonic over volume (10⁻⁶/K) | the fit's range | 21.59 − 20.51 | 1.08 |
| Grüneisen parameter, αBV/Cv | the two theories | 24.27 × 0.0199, which is BV/Cv in 10⁶ K | 0.48 |
| Cp (J/(K mol of atoms)) | the expansion's bar | 2 × 24.27/67.05 × 0.16, which is Cp − Cv; 67.05 is the sum of the principal expansions without their signs | 0.12 |
| Bulk modulus, quasi-harmonic over volume (GPa) | the fit's range | 46.68 − 40.44 | 6.24 |

A value's bar is the root of the sum of the squares of its changes, and at least one in the last place that is printed.

### The polymorph's values

| At 300 K | Value | Error bar | The bar covers |
| --- | --- | --- | --- |
| Volume expansion, first order (10⁻⁶/K) | −3.8 | ±24.3 | the two theories |
| Volume expansion, quasi-harmonic over volume (10⁻⁶/K) | 20.5 | ±24.3 | the two theories; the fit's range |
| Grüneisen parameter, αBV/Cv | −0.07 | ±0.48 | the two theories |
| Cp (J/(K mol of atoms)) | 19.18 | ±0.12 | the expansion's bar |
| Vibrational entropy (J/(K mol of atoms)) | 21.80 | not calculated | nothing |
| Static bulk modulus (GPa) | 45.7 | not calculated | nothing |
| Bulk modulus, quasi-harmonic over volume (GPa) | 40.4 | ±6.2 | the fit's range |
| Cp (J/(g K)) | 0.356 | ±0.002 | the expansion's bar |
| Debye temperature of the hot limit, from the mean square frequency (K) | 771 | not calculated | nothing |

The linear expansion of S29 at 300 K, to first order and in 10⁻⁶/K, is:

| Run | Along a | Along b | Along c | Least principal value | Middle | Greatest |
| --- | --- | --- | --- | --- | --- | --- |
| Main | −34.9 | 7.0 | 23.2 | −35.4 | 8.1 | 23.5 |

As a test, six supercells were drawn from the harmonic phonons' own distribution of displacements, with zero-point motion. This is the rms force that the harmonic constants miss in them, as a share of the whole, at the first of 100, 300 and 600 K where it passes 40%. The test's supercell is smaller than the phonons', and has harmonic constants of its own. A large share need not shift an element's mean frequency much.

| T (K) | All atoms of S29 | Li | O | Rb | Ag | Sb | Tl |
| --- | --- | --- | --- | --- | --- | --- | --- |
| 300 | 23% | 40% | 21% | 26% | 72% | 21% | 41% |

No bar covers anharmonicity beyond the quasi-harmonic level or the functional's error. A repeat of S29 in a supercell of 1350 atoms had atoms that moved by 0.59 Å under one sign of the xx strain and 0.10 Å under the other, and so fell into another minimum, so it gives no value, and the results are sensitive to those settings. Even at 100 K the two routes give −11.6 and 8.7 × 10⁻⁶/K for S29, so their difference may be partly numerical. With the force constants interpolated between the supercell's own wave vectors, S29 has imaginary modes down to 0.22i THz, which are left out of any sum that meets them. At q = (−1/10, 1/10, 1/10) in the conventional cell's reciprocal axes, interpolation gives 0.14i THz, and a supercell that holds that wave vector gives 0.45 THz. So that mode is an artefact of the interpolation. For Ag in S29 72% of the rms force isn't harmonic at 300 K, so that element's motion is rough from there. No separate long-range electric term is added to the phonons, so the splitting of longitudinal from transverse optical modes is missing at Γ and rough near it. Values above room temperature assume that the phase survives.



## Inelastic neutron scattering of polymorph S29

The phonons here are calculated in the learned interatomic potential that was used for the structure search.

A neutron that creates a phonon loses that phonon's energy, so the scattering at each momentum transfer Q maps the spectrum. For one mode of angular frequency ω and eigenvector e, the strength is |Σ b·exp(−Q·U·Q/2)·(Q·e)/√m|²·(n + 1)·ħ/(2ω). Σ runs over the primitive cell's N atoms, b is the natural element's coherent scattering length in pymatgen's table, U the atom's mean square displacement, m its mass and n the mode's occupation. The dynamical matrix is taken at Q with the atoms' positions in its phases, so e already holds the phase factor through which the atoms interfere. S(Q, E) is the sum of the strengths in an energy bin, averaged over the directions of Q, and divided by N and by the bin's width. Modes under 0.1 THz are left out.

### Polymorph S29

The phonons are the learned potential's, from a supercell of 3195 atoms. In each of 40 shells of Q, 0.25 1/Å thick, 100 vectors were drawn at random. The table gives S(Q, E) in thousandths of fm² per meV and atom, averaged over ranges of Q in 1/Å. Empty rows are skipped. Below the optical modes the scattering comes from few of the vectors, and is the least sure. Warming fills the low modes, but its thermal factor also weakens every one-phonon line, so the warm spectrum can lie under the cold one at high energies.

| Energy (meV) | 20 K, Q 0 to 2 | 20 K, Q 2 to 4 | 20 K, Q 4 to 6 | 20 K, Q 6 to 8 | 20 K, Q 8 to 10 | 300 K, Q 2 to 10 |
| --- | --- | --- | --- | --- | --- | --- |
| 0.0 to 2.6 | 0.7 | 8.3 | 35.8 | 37.2 | 78.7 | 224.6 |
| 2.6 to 5.3 | 3.0 | 30.0 | 77.6 | 138.9 | 200.0 | 333.3 |
| 5.3 to 7.9 | 1.9 | 19.4 | 49.9 | 91.8 | 140.8 | 169.4 |
| 7.9 to 10.5 | 1.7 | 17.0 | 43.7 | 79.9 | 115.3 | 130.9 |
| 10.5 to 13.2 | 2.0 | 17.4 | 46.1 | 87.3 | 124.3 | 115.9 |
| 13.2 to 15.8 | 1.1 | 13.1 | 31.7 | 65.1 | 86.5 | 79.0 |
| 15.8 to 18.5 | 1.0 | 10.5 | 24.7 | 54.5 | 72.2 | 59.1 |
| 18.5 to 21.1 | 0.8 | 9.6 | 22.1 | 50.2 | 64.9 | 49.4 |
| 21.1 to 23.7 | 0.5 | 6.7 | 15.7 | 29.7 | 40.7 | 29.7 |
| 23.7 to 26.4 | 0.8 | 12.0 | 30.6 | 56.8 | 78.9 | 53.2 |
| 26.4 to 29.0 | 0.7 | 9.4 | 24.9 | 44.6 | 64.5 | 40.1 |
| 29.0 to 31.6 | 0.8 | 11.1 | 26.8 | 50.1 | 72.2 | 42.6 |
| 31.6 to 34.3 | 0.9 | 10.3 | 27.7 | 48.4 | 72.8 | 42.1 |
| 34.3 to 36.9 | 0.6 | 5.5 | 12.6 | 24.8 | 36.8 | 20.4 |
| 36.9 to 39.5 | 0.8 | 9.3 | 23.0 | 40.2 | 64.9 | 34.1 |
| 39.5 to 42.2 | 1.0 | 8.2 | 19.9 | 39.1 | 59.1 | 30.7 |
| 42.2 to 44.8 | 1.0 | 7.3 | 18.6 | 33.5 | 51.8 | 26.0 |
| 44.8 to 47.5 | 1.2 | 7.1 | 19.0 | 33.1 | 53.1 | 25.3 |
| 47.5 to 50.1 | 1.1 | 6.2 | 16.1 | 27.3 | 41.0 | 20.2 |
| 50.1 to 52.7 | 0.9 | 4.3 | 11.1 | 19.3 | 28.0 | 14.0 |
| 52.7 to 55.4 | 1.2 | 7.4 | 20.2 | 33.4 | 50.9 | 25.0 |
| 55.4 to 58.0 | 1.1 | 7.4 | 18.9 | 35.0 | 49.3 | 24.6 |
| 58.0 to 60.6 | 0.7 | 6.7 | 17.1 | 30.8 | 44.2 | 21.7 |
| 60.6 to 63.3 | 0.9 | 7.7 | 20.4 | 36.5 | 51.4 | 25.5 |
| 63.3 to 65.9 | 0.7 | 7.4 | 20.0 | 34.1 | 49.1 | 24.3 |
| 65.9 to 68.5 | 0.6 | 5.2 | 13.5 | 23.8 | 34.6 | 16.8 |
| 68.5 to 71.2 | 0.9 | 5.7 | 15.0 | 27.3 | 39.8 | 18.9 |
| 71.2 to 73.8 | 1.1 | 5.4 | 15.2 | 25.8 | 41.1 | 18.5 |
| 73.8 to 76.5 | 1.6 | 7.2 | 18.5 | 34.9 | 52.1 | 23.6 |
| 76.5 to 79.1 | 1.3 | 5.6 | 14.8 | 27.7 | 41.1 | 18.7 |
| 79.1 to 81.7 | 0.7 | 2.5 | 7.2 | 12.7 | 20.1 | 8.8 |
| 81.7 to 84.4 | 0.1 | 0.6 | 2.0 | 3.0 | 6.4 | 2.5 |
| 84.4 to 87.0 | 0.0 | 0.1 | 0.0 | 0.2 | 0.5 | 0.2 |
| 87.0 to 89.6 | 0.3 | 1.3 | 3.3 | 5.3 | 10.3 | 4.3 |
| 89.6 to 92.3 | 0.6 | 2.5 | 6.1 | 10.5 | 18.4 | 7.9 |
| 92.3 to 94.9 | 0.2 | 0.9 | 2.2 | 4.2 | 7.2 | 3.0 |
| 94.9 to 97.5 | 0.6 | 2.3 | 6.3 | 10.3 | 19.1 | 7.7 |
| 97.5 to 100.2 | 0.2 | 0.9 | 2.6 | 5.2 | 7.8 | 3.4 |
| 100.2 to 102.8 | 0.3 | 1.1 | 2.7 | 4.9 | 8.4 | 3.3 |
| 102.8 to 105.5 | 0.1 | 0.4 | 1.2 | 2.1 | 3.4 | 1.4 |
| 105.5 to 108.1 | 0.1 | 0.5 | 1.2 | 2.6 | 3.9 | 1.6 |
| 108.1 to 110.7 | 0.0 | 0.0 | 0.0 | 0.1 | 0.1 | 0.0 |

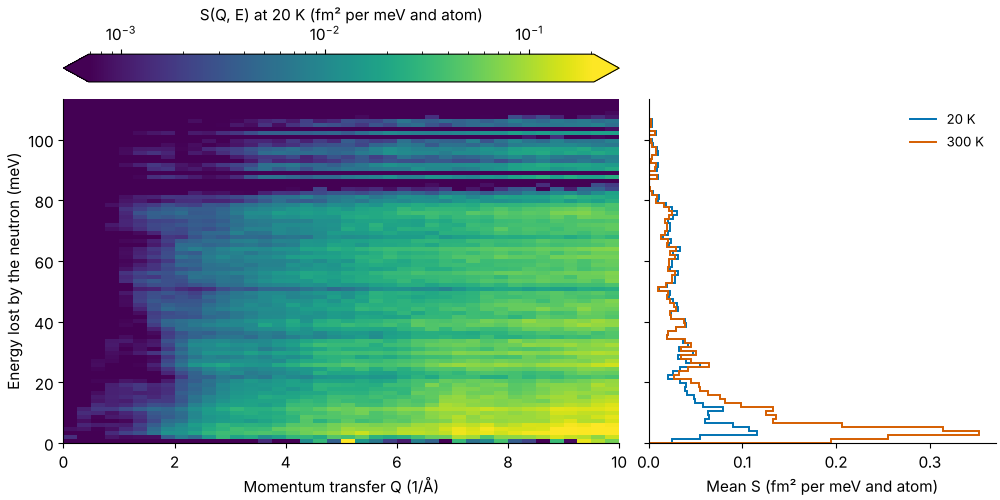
The coherent one-phonon scattering by a powder of S29 at 20 K (left, on a logarithmic scale), and its mean over Q from 2 to 10 1/Å at two temperatures (right). The speckle comes from sampling 100 vectors in each shell of Q.

These are the peaks of the mean spectrum at 20 K. A peak is a bin, 1.32 meV wide, that stands over three combined standard errors above the dip between it and any higher one. The search starts after the first bin that lies wholly above 0.1 THz, and at most the ten highest are listed.

| Energy (meV) | THz | S (fm² per meV and atom) | Standard error of S over ten batches of directions |
| --- | --- | --- | --- |
| 3.3 | 0.80 | 0.1158 | ±0.0027 |
| 11.2 | 2.71 | 0.0795 | ±0.0009 |
| 25.7 | 6.22 | 0.0552 | ±0.0011 |
| 29.7 | 7.17 | 0.0477 | ±0.0009 |
| 32.3 | 7.81 | 0.0425 | ±0.0008 |
| 38.9 | 9.40 | 0.0398 | ±0.0010 |
| 44.2 | 10.68 | 0.0313 | ±0.0007 |
| 56.0 | 13.55 | 0.0320 | ±0.0010 |
| 61.3 | 14.82 | 0.0316 | ±0.0006 |
| 63.9 | 15.46 | 0.0332 | ±0.0007 |

### Limits

As a test, six supercells were drawn from the harmonic phonons' own distribution of displacements, with zero-point motion. This is the rms force that the harmonic constants miss in them, as a share of the whole, at the first of 100, 300 and 600 K where it passes 40%. The test's supercell is smaller than the phonons', and has harmonic constants of its own. A large share need not shift an element's mean frequency much.

| T (K) | All atoms of S29 | Li | O | Rb | Ag | Sb | Tl |
| --- | --- | --- | --- | --- | --- | --- | --- |
| 300 | 23% | 40% | 21% | 26% | 72% | 21% | 41% |

The bars cover the sampling alone. Incoherent scattering, absorption, scattering by several phonons and the modes' widths are left out, as is which Q and E an instrument can reach. With the force constants interpolated between the supercell's own wave vectors, S29 has imaginary modes down to 0.22i THz, which are left out of any sum that meets them. At q = (−1/10, 1/10, 1/10) in the conventional cell's reciprocal axes, interpolation gives 0.14i THz, and a supercell that holds that wave vector gives 0.45 THz. So that mode is an artefact of the interpolation. For Ag in S29 72% of the rms force isn't harmonic at 300 K, so that element's motion is rough from there. No separate long-range electric term is added to the phonons, so the splitting of longitudinal from transverse optical modes is missing at Γ and rough near it.

## Powder patterns and thermal motion of polymorph S29

DFT here is VASP in r²SCAN+rVV10.

The phonons here are calculated in the learned interatomic potential that was used for the structure search.

A powder pattern is how a laboratory would recognise the phase. The lines' places follow from the cell by Bragg's law, λ = 2d sin θ, and their strengths from the structure factor F = Σ f·exp(−2π² g·U·g)·exp(2πi g·r), summed over the atoms. Here g is the reciprocal vector of length 1/d, r an atom's place, U its tensor of mean square displacements, and f its scattering strength. For X-rays f starts at the atomic number and falls with sin θ/λ, and for neutrons it's a fixed length, which doesn't grow with the atomic number. Both come from standard tables for neutral, natural atoms. The wavelength is set to λ = 1.5406 Å (copper Kα₁) throughout.

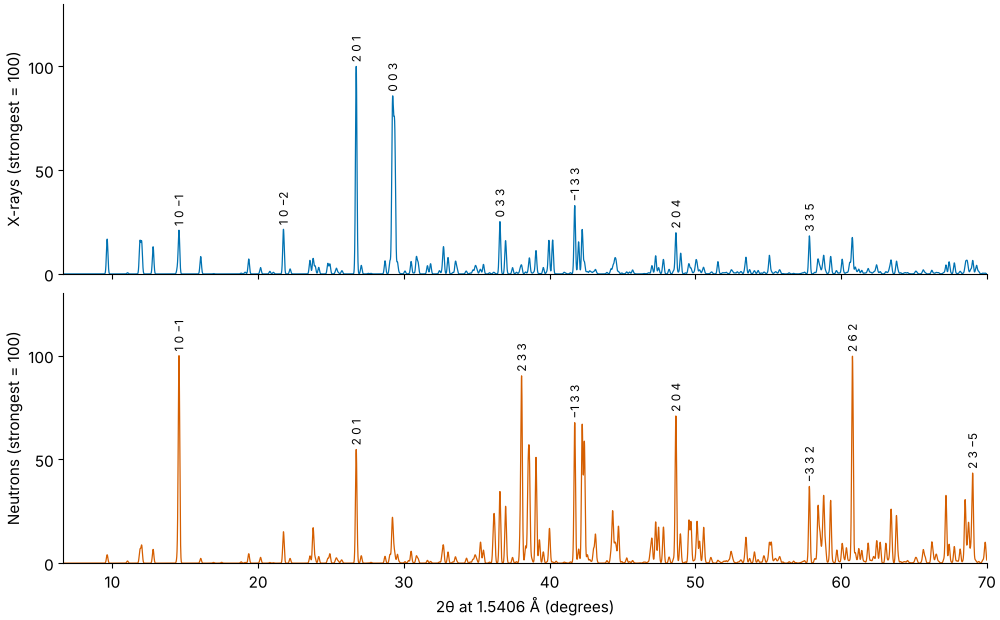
The calculated powder pattern of S29, for X-rays (top) and neutrons (bottom). Lines are given a full width of 0.12°, and some strong peaks are labelled, in the conventional cell of S29, by the reflection that adds the most at their top.

### Polymorph S29

DFT's static cell, in P1, has a = 8.122, b = 9.103 and c = 9.641 Å, with α = 71.5°, β = 88.4° and γ = 68.2°. The thermal strain comes from the learned potential's phonons in twelve strained cells. To first order it is the elastic compliance times Σ E·γ/V, where E is a mode's energy with its zero-point part, γ its Grüneisen tensor and V the volume. At 300 K that gives −1.02%, 0.36% and 0.80% along a, b and c. The cell then has a = 8.040, b = 9.136 and c = 9.718 Å, with α = 71.3°, β = 88.2° and γ = 68.3°, which is 0.2% larger in volume. The fractional coordinates are left as DFT's.

#### Thermal motion

An atom of mass m has U = Σ E·e·e*/(m·ω²), averaged over the mesh's wave vectors and summed over the branches, where E is a mode's energy with its zero-point part and e the atom's part of its eigenvector. These come from the learned potential's harmonic phonons, on a mesh of 8×8×6. A finite mesh misses a little of the longest waves' motion. At 300 K the distinct sites have the following, in Å², with B = 8π²U for the mean.

| Element and Wyckoff letter | x | y | z | Least U | Middle | Greatest | Mean U | B |
| --- | --- | --- | --- | --- | --- | --- | --- | --- |
| Li a | 0.0070 | 0.9601 | 0.6474 | 0.0104 | 0.0121 | 0.0276 | 0.0167 | 1.32 |
| Li a | 0.3533 | 0.8200 | 0.6907 | 0.0109 | 0.0118 | 0.0315 | 0.0181 | 1.43 |
| O a | 0.7635 | 0.0698 | 0.5493 | 0.0050 | 0.0058 | 0.0083 | 0.0064 | 0.50 |
| O a | 0.1571 | 0.9673 | 0.4506 | 0.0054 | 0.0079 | 0.0092 | 0.0075 | 0.59 |
| O a | 0.1593 | 0.8917 | 0.1818 | 0.0038 | 0.0093 | 0.0185 | 0.0105 | 0.83 |
| O a | 0.1952 | 0.8080 | 0.9109 | 0.0049 | 0.0073 | 0.0107 | 0.0076 | 0.60 |
| O a | 0.5949 | 0.7128 | 0.7895 | 0.0049 | 0.0062 | 0.0083 | 0.0065 | 0.51 |
| O a | 0.4344 | 0.6752 | 0.5716 | 0.0041 | 0.0073 | 0.0151 | 0.0088 | 0.70 |
| O a | 0.4608 | 0.5899 | 0.3009 | 0.0050 | 0.0076 | 0.0093 | 0.0073 | 0.58 |
| O a | 0.8812 | 0.5411 | 0.0382 | 0.0049 | 0.0069 | 0.0083 | 0.0067 | 0.53 |
| O a | 0.9247 | 0.4404 | 0.7800 | 0.0041 | 0.0084 | 0.0114 | 0.0080 | 0.63 |
| O a | 0.7573 | 0.4065 | 0.5474 | 0.0049 | 0.0061 | 0.0104 | 0.0072 | 0.56 |
| O a | 0.1580 | 0.3157 | 0.4356 | 0.0051 | 0.0069 | 0.0077 | 0.0066 | 0.52 |
| O a | 0.1356 | 0.2311 | 0.1907 | 0.0037 | 0.0104 | 0.0208 | 0.0116 | 0.92 |
| O a | 0.1956 | 0.1354 | 0.9329 | 0.0050 | 0.0065 | 0.0073 | 0.0063 | 0.49 |
| O a | 0.6012 | 0.0428 | 0.7914 | 0.0048 | 0.0058 | 0.0092 | 0.0066 | 0.52 |
| O a | 0.4283 | 0.0031 | 0.5722 | 0.0041 | 0.0070 | 0.0119 | 0.0077 | 0.60 |
| O a | 0.4474 | 0.9295 | 0.2994 | 0.0049 | 0.0078 | 0.0099 | 0.0075 | 0.59 |
| O a | 0.8879 | 0.8661 | 0.0360 | 0.0049 | 0.0076 | 0.0079 | 0.0068 | 0.54 |
| O a | 0.9298 | 0.7793 | 0.7697 | 0.0041 | 0.0068 | 0.0103 | 0.0071 | 0.56 |
| O a | 0.7575 | 0.7375 | 0.5503 | 0.0050 | 0.0060 | 0.0105 | 0.0072 | 0.57 |
| O a | 0.1611 | 0.6417 | 0.4313 | 0.0053 | 0.0064 | 0.0077 | 0.0065 | 0.51 |
| O a | 0.1615 | 0.5637 | 0.1785 | 0.0037 | 0.0103 | 0.0186 | 0.0109 | 0.86 |
| O a | 0.1915 | 0.4645 | 0.9277 | 0.0049 | 0.0068 | 0.0080 | 0.0066 | 0.52 |
| O a | 0.6019 | 0.3750 | 0.7920 | 0.0048 | 0.0061 | 0.0103 | 0.0071 | 0.56 |
| O a | 0.4392 | 0.3380 | 0.5613 | 0.0041 | 0.0084 | 0.0125 | 0.0083 | 0.66 |
| O a | 0.4524 | 0.2505 | 0.2992 | 0.0049 | 0.0072 | 0.0101 | 0.0074 | 0.58 |
| O a | 0.8801 | 0.1960 | 0.0374 | 0.0049 | 0.0067 | 0.0077 | 0.0064 | 0.51 |
| O a | 0.9295 | 0.1047 | 0.7696 | 0.0041 | 0.0071 | 0.0113 | 0.0075 | 0.59 |
| Rb a | 0.5222 | 0.7995 | 0.0357 | 0.0088 | 0.0143 | 0.0185 | 0.0139 | 1.09 |
| Rb a | 0.5104 | 0.1872 | 0.0297 | 0.0090 | 0.0132 | 0.0175 | 0.0133 | 1.05 |
| Rb a | 0.7718 | 0.3131 | 0.2826 | 0.0103 | 0.0122 | 0.0328 | 0.0184 | 1.46 |
| Ag a | 0.2305 | 0.2118 | 0.6923 | 0.0060 | 0.0201 | 0.0374 | 0.0212 | 1.67 |
| Ag a | 0.1647 | 0.5500 | 0.6762 | 0.0057 | 0.0198 | 0.1035 | 0.0430 | 3.40 |
| Sb a | 0.0390 | 0.0018 | 0.9778 | 0.0028 | 0.0036 | 0.0068 | 0.0044 | 0.35 |
| Sb a | 0.3132 | 0.7812 | 0.3695 | 0.0029 | 0.0037 | 0.0079 | 0.0048 | 0.38 |
| Sb a | 0.6835 | 0.5522 | 0.6746 | 0.0027 | 0.0038 | 0.0084 | 0.0050 | 0.39 |
| Sb a | 0.0279 | 0.3367 | 0.9868 | 0.0028 | 0.0036 | 0.0060 | 0.0041 | 0.33 |
| Sb a | 0.2982 | 0.1174 | 0.3699 | 0.0028 | 0.0035 | 0.0067 | 0.0043 | 0.34 |
| Sb a | 0.6797 | 0.8906 | 0.6705 | 0.0027 | 0.0038 | 0.0067 | 0.0044 | 0.35 |
| Sb a | 0.0430 | 0.6689 | 0.9784 | 0.0028 | 0.0034 | 0.0068 | 0.0043 | 0.34 |
| Sb a | 0.3170 | 0.4479 | 0.3607 | 0.0029 | 0.0035 | 0.0075 | 0.0046 | 0.37 |
| Sb a | 0.6789 | 0.2260 | 0.6717 | 0.0028 | 0.0036 | 0.0071 | 0.0045 | 0.35 |
| Tl a | 0.8703 | 0.5934 | 0.3328 | 0.0129 | 0.0174 | 0.0212 | 0.0172 | 1.36 |
| Tl a | 0.8598 | 0.9340 | 0.3140 | 0.0127 | 0.0183 | 0.0299 | 0.0203 | 1.60 |

| T (K) | Mean U of Li | Mean U of O | Mean U of Rb | Mean U of Ag | Mean U of Sb | Mean U of Tl |
| --- | --- | --- | --- | --- | --- | --- |
| 0 | 0.0076 | 0.0030 | 0.0024 | 0.0029 | 0.0009 | 0.0017 |
| 100 | 0.0093 | 0.0039 | 0.0055 | 0.0110 | 0.0017 | 0.0064 |
| 200 | 0.0129 | 0.0056 | 0.0103 | 0.0215 | 0.0031 | 0.0125 |
| 300 | 0.0174 | 0.0076 | 0.0152 | 0.0321 | 0.0045 | 0.0187 |
| 400 | 0.0221 | 0.0097 | 0.0202 | 0.0427 | 0.0059 | 0.0249 |
| 600 | 0.0320 | 0.0140 | 0.0301 | 0.0640 | 0.0088 | 0.0374 |
| 900 | 0.0473 | 0.0207 | 0.0451 | 0.0959 | 0.0132 | 0.0560 |

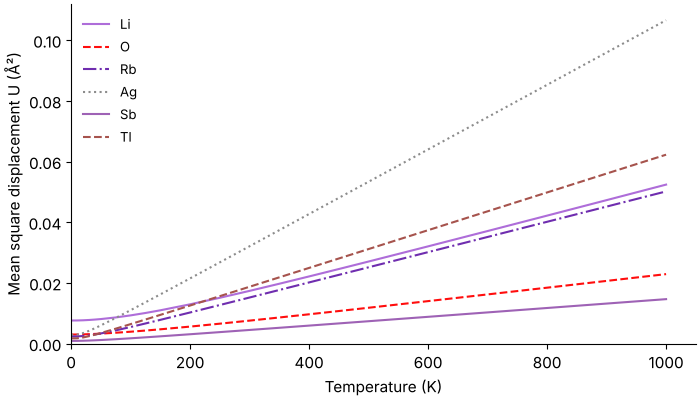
The harmonic mean square displacement along one direction in S29, averaged over directions and over each element's atoms. What remains at 0 K is zero-point motion.

#### The strongest X-ray line, worked through

For 2 0 1, d = 3.3319 Å, so 2θ = 26.73° and sin θ/λ = 0.1501 per Å. Each element's sum is over its atoms in the calculated cell of 45, and holds their phases and thermal factors.

| Element | f (electrons) | Sum, real part | Imaginary part |
| --- | --- | --- | --- |
| Li | 1.90 | −1.298 | −0.243 |
| O | 6.47 | −1.311 | 0.073 |
| Rb | 31.66 | 2.217 | −0.065 |
| Ag | 41.15 | 1.374 | 0.801 |
| Sb | 44.05 | 8.657 | 1.352 |
| Tl | 72.90 | 1.811 | 0.634 |

Adding f times each sum gives |F| = 643.8 electrons. The line's strength is |F|² times the number of equivalent reflections, 2, times the Lorentz and polarisation factor (1 + cos²2θ)/(sin²θ·cos θ) = 34.6. Neutrons have the same form without the factor 1 + cos²2θ.

#### Lines

From 2θ = 3.1° to 70°, 208 distinct reflections reach 1% of the strongest for X-rays or for neutrons. These are the 150 strongest. Reflections that overlap are listed apart.

| h k l | d (Å) | 2θ (°) | Equivalents | X-ray F (electrons) | X-ray strength (strongest = 100) | Neutron F (fm) | Neutron strength (strongest = 100) |
| --- | --- | --- | --- | --- | --- | --- | --- |
| 0 0 1 | 9.1624 | 9.65 | 2 | 92.7 | 16.8 | 8.5 | 4.0 |
| 1 0 0 | 7.4344 | 11.89 | 2 | 108.6 | 15.1 | 12.9 | 6.2 |
| 0 1 1 | 7.3610 | 12.01 | 2 | 108.8 | 14.8 | 15.1 | 8.3 |
| 1 1 0 | 6.9113 | 12.80 | 2 | 109.1 | 13.1 | 14.4 | 6.6 |
| 1 1 1 | 6.1207 | 14.46 | 2 | 53.4 | 2.4 | 10.2 | 2.6 |
| 1 0 −1 | 6.0736 | 14.57 | 2 | 156.9 | 20.9 | 63.4 | 100.0 |
| 1 0 1 | 5.5131 | 16.06 | 2 | 109.9 | 8.4 | 10.6 | 2.3 |
| 0 0 2 | 4.5812 | 19.36 | 2 | 123.4 | 7.2 | 17.9 | 4.6 |
| 1 2 1 | 4.3991 | 20.17 | 2 | 83.9 | 3.1 | 14.6 | 2.8 |
| 1 0 −2 | 4.0843 | 21.74 | 2 | 240.4 | 21.5 | 36.5 | 15.2 |
| −1 1 2 | 3.7745 | 23.55 | 2 | 114.8 | 4.1 | 13.7 | 1.8 |
| 1 −1 1 | 3.7717 | 23.57 | 2 | 88.9 | 2.5 | 13.3 | 1.7 |
| 1 0 2 | 3.7389 | 23.78 | 2 | 153.0 | 7.2 | 42.0 | 16.8 |
| 2 0 0 | 3.7172 | 23.92 | 2 | 106.5 | 3.5 | 12.4 | 1.5 |
| 0 2 2 | 3.6805 | 24.16 | 2 | 102.9 | 3.2 | 18.5 | 3.2 |
| 2 1 −1 | 3.5891 | 24.79 | 2 | 132.9 | 5.0 | 16.1 | 2.3 |
| 2 0 −1 | 3.5694 | 24.93 | 2 | 130.1 | 4.7 | 22.7 | 4.5 |
| 0 1 −2 | 3.5063 | 25.38 | 2 | 95.1 | 2.4 | 16.0 | 2.1 |
| 2 0 1 | 3.3319 | 26.73 | 2 | 643.8 | 100.0 | 84.8 | 54.8 |
| 0 2 −1 | 3.2900 | 27.08 | 2 | 132.5 | 4.1 | 21.9 | 3.6 |
| 2 1 2 | 3.1069 | 28.71 | 2 | 174.7 | 6.3 | 22.2 | 3.3 |
| 1 −2 0 | 3.0719 | 29.04 | 2 | 172.4 | 6.0 | 24.9 | 4.0 |
| 0 0 3 | 3.0541 | 29.22 | 2 | 599.7 | 71.8 | 56.1 | 20.3 |
| 1 3 1 | 3.0452 | 29.31 | 2 | 469.2 | 43.7 | 26.5 | 4.5 |
| 2 0 −2 | 3.0368 | 29.39 | 2 | 530.3 | 55.5 | 22.4 | 3.2 |
| 1 1 3 | 3.0195 | 29.56 | 2 | 169.7 | 5.6 | 25.9 | 4.2 |
| 1 0 −3 | 2.9284 | 30.50 | 2 | 171.7 | 5.4 | 29.1 | 5.0 |
| 1 3 2 | 2.8949 | 30.86 | 2 | 211.9 | 8.0 | 24.1 | 3.4 |
| 1 3 0 | 2.8846 | 30.98 | 2 | 173.2 | 5.3 | 19.1 | 2.1 |
| 0 3 1 | 2.8272 | 31.62 | 2 | 153.5 | 4.0 | 15.6 | 1.3 |
| 2 3 1 | 2.8087 | 31.84 | 2 | 172.4 | 4.9 | 12.3 | 0.8 |
| 1 2 −2 | 2.7418 | 32.63 | 2 | 98.4 | 1.5 | 27.1 | 3.9 |
| 0 3 2 | 2.7350 | 32.72 | 2 | 259.1 | 10.5 | 37.9 | 7.5 |
| 1 0 3 | 2.7319 | 32.75 | 2 | 136.4 | 2.9 | 7.9 | 0.3 |
| 2 3 0 | 2.7096 | 33.03 | 2 | 226.9 | 7.9 | 32.4 | 5.4 |
| 0 3 0 | 2.6693 | 33.55 | 2 | 189.4 | 5.3 | 20.2 | 2.0 |
| 2 3 2 | 2.6618 | 33.64 | 2 | 131.9 | 2.6 | 11.8 | 0.7 |
| 3 1 1 | 2.5673 | 34.92 | 2 | 150.2 | 3.1 | 22.7 | 2.4 |
| 1 3 3 | 2.5431 | 35.26 | 2 | 121.4 | 2.0 | 46.8 | 9.9 |
| 1 3 −1 | 2.5290 | 35.47 | 2 | 181.6 | 4.3 | 35.6 | 5.7 |
| 2 0 −3 | 2.4830 | 36.15 | 2 | 68.2 | 0.6 | 54.7 | 13.0 |
| 3 0 0 | 2.4781 | 36.22 | 2 | 59.2 | 0.4 | 64.0 | 17.7 |
| 3 0 −1 | 2.4540 | 36.59 | 2 | 215.0 | 5.7 | 23.3 | 2.3 |
| 0 3 3 | 2.4537 | 36.59 | 2 | 399.7 | 19.6 | 87.3 | 32.3 |
| 2 3 −1 | 2.4291 | 36.98 | 2 | 352.8 | 14.9 | 78.3 | 25.5 |
| 0 1 4 | 2.4255 | 37.03 | 2 | 124.9 | 1.9 | 27.7 | 3.2 |
| −2 2 1 | 2.3989 | 37.46 | 2 | 161.3 | 3.0 | 26.0 | 2.7 |
| −1 3 1 | 2.3665 | 37.99 | 2 | 146.0 | 2.4 | 59.0 | 13.8 |
| 2 3 3 | 2.3614 | 38.08 | 2 | 134.3 | 2.0 | 105.0 | 43.5 |
| 0 3 −1 | 2.3609 | 38.09 | 2 | 114.0 | 1.5 | 104.1 | 42.7 |
| 3 3 1 | 2.3449 | 38.36 | 2 | 92.1 | 0.9 | 45.8 | 8.2 |
| 3 0 1 | 2.3348 | 38.53 | 2 | 92.3 | 0.9 | 100.0 | 38.6 |
| −1 3 2 | 2.3297 | 38.62 | 2 | 258.2 | 7.3 | 106.5 | 43.6 |
| 3 3 0 | 2.3038 | 39.07 | 2 | 315.8 | 10.6 | 116.1 | 50.7 |
| 0 0 4 | 2.2906 | 39.30 | 2 | 6.9 | 0.0 | 54.4 | 11.0 |
| 3 0 −2 | 2.2756 | 39.57 | 2 | 173.2 | 3.1 | 38.5 | 5.4 |
| 1 −3 0 | 2.2548 | 39.95 | 2 | 385.8 | 15.0 | 16.6 | 1.0 |
| 1 0 −4 | 2.2525 | 39.99 | 2 | 42.2 | 0.2 | 61.3 | 13.6 |
| 3 3 2 | 2.2409 | 40.21 | 2 | 405.0 | 16.3 | 12.6 | 0.6 |
| 1 3 4 | 2.1629 | 41.73 | 2 | 388.3 | 13.8 | 38.0 | 4.8 |
| −1 3 3 | 2.1629 | 41.73 | 2 | 456.2 | 19.1 | 137.2 | 62.9 |
| 1 3 −2 | 2.1500 | 41.99 | 2 | 404.2 | 14.8 | 41.7 | 5.7 |
| 3 3 −1 | 2.1379 | 42.24 | 2 | 488.6 | 21.3 | 142.2 | 66.2 |
| 1 0 4 | 2.1307 | 42.39 | 2 | 248.5 | 5.5 | 133.2 | 57.7 |
| 0 3 4 | 2.1208 | 42.60 | 2 | 105.6 | 1.0 | 35.0 | 4.0 |
| 2 3 −2 | 2.1009 | 43.02 | 2 | 112.7 | 1.1 | 45.4 | 6.5 |
| 3 0 2 | 2.0949 | 43.15 | 2 | 134.6 | 1.5 | 63.7 | 12.8 |
| 1 −3 1 | 2.0470 | 44.21 | 2 | 170.8 | 2.3 | 38.7 | 4.5 |
| 2 0 −4 | 2.0421 | 44.32 | 2 | 93.6 | 0.7 | 83.0 | 20.7 |
| 3 3 3 | 2.0402 | 44.36 | 2 | 192.9 | 3.0 | 42.0 | 5.3 |
| 2 3 4 | 2.0355 | 44.47 | 2 | 276.4 | 6.1 | 51.1 | 7.8 |
| 0 3 −2 | 2.0316 | 44.56 | 2 | 258.9 | 5.3 | 47.6 | 6.7 |
| 3 0 −3 | 2.0245 | 44.73 | 2 | 87.9 | 0.6 | 76.4 | 17.3 |
| 4 2 0 | 2.0006 | 45.29 | 2 | 113.8 | 1.0 | 29.2 | 2.5 |
| −1 3 4 | 1.9349 | 46.92 | 2 | 21.8 | 0.0 | 44.8 | 5.5 |
| −2 3 1 | 1.9310 | 47.02 | 2 | 225.3 | 3.6 | 62.2 | 10.5 |
| −2 3 2 | 1.9210 | 47.28 | 2 | 354.1 | 8.7 | 85.7 | 19.8 |
| 3 3 −2 | 1.9139 | 47.47 | 2 | 89.0 | 0.5 | 54.8 | 8.0 |
| 4 3 1 | 1.9133 | 47.48 | 2 | 188.0 | 2.4 | 59.5 | 9.4 |
| 4 3 0 | 1.9007 | 47.82 | 2 | 303.2 | 6.2 | 78.9 | 16.4 |
| 2 0 4 | 1.8695 | 48.67 | 2 | 552.0 | 19.7 | 166.2 | 70.8 |
| 4 0 0 | 1.8586 | 48.97 | 2 | 54.7 | 0.2 | 60.9 | 9.4 |
| 4 0 −1 | 1.8576 | 49.00 | 2 | 381.4 | 9.3 | 39.5 | 4.0 |
| 3 0 3 | 1.8377 | 49.56 | 2 | 225.7 | 3.2 | 87.2 | 18.9 |
| −2 3 3 | 1.8331 | 49.70 | 2 | 173.3 | 1.9 | 74.7 | 13.8 |
| 0 0 5 | 1.8325 | 49.71 | 2 | 91.8 | 0.5 | 47.6 | 5.6 |
| 1 0 −5 | 1.8215 | 50.04 | 2 | 284.7 | 4.9 | 21.7 | 1.1 |
| 0 3 5 | 1.8185 | 50.12 | 2 | 256.0 | 4.0 | 88.7 | 19.2 |
| 4 3 −1 | 1.8128 | 50.29 | 2 | 133.5 | 1.1 | 65.2 | 10.3 |
| 2 3 −3 | 1.8034 | 50.57 | 2 | 201.6 | 2.4 | 81.9 | 16.1 |
| 4 0 1 | 1.7875 | 51.05 | 2 | 89.7 | 0.5 | 31.7 | 2.4 |
| 3 0 −4 | 1.7715 | 51.55 | 2 | 315.4 | 5.7 | 13.5 | 0.4 |
| 0 3 −3 | 1.7434 | 52.44 | 2 | 49.9 | 0.1 | 34.7 | 2.7 |
| 3 1 4 | 1.7426 | 52.47 | 2 | 174.8 | 1.7 | 33.3 | 2.5 |
| 3 −2 1 | 1.7139 | 53.41 | 2 | 172.6 | 1.6 | 32.7 | 2.4 |
| 2 0 −5 | 1.7120 | 53.48 | 2 | 372.6 | 7.3 | 71.9 | 11.3 |
| −2 3 4 | 1.6951 | 54.06 | 2 | 166.0 | 1.4 | 48.1 | 5.0 |
| 4 3 −2 | 1.6770 | 54.69 | 2 | 97.9 | 0.5 | 36.6 | 2.8 |
| 4 0 2 | 1.6660 | 55.08 | 2 | 424.1 | 8.8 | 67.1 | 9.4 |
| 4 0 −3 | 1.6622 | 55.22 | 2 | 90.6 | 0.4 | 63.5 | 8.4 |
| 4 1 3 | 1.6465 | 55.79 | 2 | 175.6 | 1.5 | 34.6 | 2.5 |
| 3 3 5 | 1.5933 | 57.82 | 2 | 380.9 | 6.4 | 58.8 | 6.7 |
| −3 3 2 | 1.5933 | 57.82 | 2 | 334.4 | 4.9 | 108.6 | 22.9 |
| 1 −3 3 | 1.5931 | 57.83 | 2 | 377.9 | 6.2 | 57.7 | 6.4 |
| 5 3 0 | 1.5784 | 58.42 | 2 | 371.6 | 5.9 | 114.4 | 24.9 |
| 2 −3 2 | 1.5757 | 58.53 | 2 | 236.7 | 2.4 | 67.9 | 8.8 |
| 1 3 6 | 1.5743 | 58.59 | 2 | 115.8 | 0.6 | 54.0 | 5.5 |
| 4 3 4 | 1.5711 | 58.72 | 2 | 221.0 | 2.1 | 65.5 | 8.1 |
| 0 3 6 | 1.5689 | 58.81 | 2 | 442.1 | 8.2 | 126.4 | 30.1 |
| 1 3 −4 | 1.5660 | 58.93 | 2 | 185.0 | 1.4 | 65.8 | 8.2 |
| 2 3 −4 | 1.5575 | 59.28 | 2 | 430.7 | 7.7 | 125.8 | 29.5 |
| −3 3 3 | 1.5474 | 59.71 | 2 | 81.8 | 0.3 | 55.6 | 5.7 |
| −2 3 5 | 1.5388 | 60.08 | 2 | 413.5 | 6.9 | 69.6 | 8.8 |
| 5 3 −1 | 1.5322 | 60.36 | 2 | 121.1 | 0.6 | 62.7 | 7.1 |
| 0 0 6 | 1.5271 | 60.59 | 2 | 324.7 | 4.2 | 21.5 | 0.8 |
| 4 3 −3 | 1.5237 | 60.73 | 2 | 383.8 | 5.8 | 61.7 | 6.8 |
| 2 6 2 | 1.5226 | 60.78 | 2 | 577.8 | 13.1 | 228.4 | 93.7 |
| 4 0 −4 | 1.5184 | 60.97 | 2 | 277.0 | 3.0 | 49.8 | 4.4 |
| 2 3 6 | 1.5129 | 61.21 | 2 | 230.2 | 2.0 | 61.4 | 6.7 |
| 0 3 −4 | 1.5084 | 61.42 | 2 | 205.4 | 1.6 | 57.8 | 5.9 |
| −1 3 6 | 1.4987 | 61.86 | 2 | 233.7 | 2.1 | 71.0 | 8.8 |
| 5 0 −1 | 1.4911 | 62.21 | 2 | 124.2 | 0.6 | 37.4 | 2.4 |
| 3 3 −4 | 1.4860 | 62.45 | 2 | 265.5 | 2.6 | 77.1 | 10.3 |
| 1 6 3 | 1.4810 | 62.68 | 2 | 173.1 | 1.1 | 76.5 | 10.0 |
| 3 6 1 | 1.4728 | 63.07 | 2 | 138.0 | 0.7 | 70.1 | 8.4 |
| 3 −3 1 | 1.4654 | 63.43 | 2 | 379.2 | 5.1 | 111.8 | 21.1 |
| 2 0 −6 | 1.4642 | 63.48 | 2 | 156.9 | 0.9 | 55.4 | 5.2 |
| 5 3 3 | 1.4577 | 63.80 | 2 | 402.2 | 5.7 | 114.0 | 21.7 |
| 5 1 −3 | 1.4212 | 65.64 | 2 | 135.0 | 0.6 | 38.1 | 2.3 |
| 2 −3 3 | 1.4210 | 65.65 | 2 | 146.8 | 0.7 | 43.9 | 3.1 |
| 4 3 5 | 1.4188 | 65.77 | 2 | 142.3 | 0.7 | 42.5 | 2.9 |
| 3 6 4 | 1.4102 | 66.22 | 2 | 179.3 | 1.0 | 58.8 | 5.5 |
| 1 6 0 | 1.4100 | 66.23 | 2 | 145.8 | 0.7 | 49.8 | 3.9 |
| 3 0 5 | 1.4085 | 66.31 | 2 | 68.3 | 0.2 | 47.4 | 3.6 |
| 1 −3 4 | 1.4038 | 66.56 | 2 | 80.8 | 0.2 | 39.8 | 2.5 |
| 5 0 −3 | 1.3920 | 67.20 | 2 | 369.0 | 4.3 | 144.3 | 32.4 |
| 0 6 1 | 1.3881 | 67.41 | 2 | 426.6 | 5.7 | 75.3 | 8.8 |
| 4 6 3 | 1.3816 | 67.77 | 2 | 405.5 | 5.1 | 69.1 | 7.3 |
| 4 0 −5 | 1.3744 | 68.17 | 2 | 161.2 | 0.8 | 64.4 | 6.3 |
| 0 3 7 | 1.3685 | 68.51 | 2 | 183.6 | 1.0 | 130.2 | 25.7 |
| 1 3 7 | 1.3683 | 68.52 | 2 | 231.3 | 1.6 | 55.8 | 4.7 |
| 0 6 4 | 1.3675 | 68.57 | 2 | 342.5 | 3.5 | 12.6 | 0.2 |
| 2 6 5 | 1.3659 | 68.66 | 2 | 372.0 | 4.2 | 40.2 | 2.4 |
| 3 −3 2 | 1.3643 | 68.75 | 2 | 145.9 | 0.6 | 110.3 | 18.3 |
| 1 3 −5 | 1.3618 | 68.90 | 2 | 250.3 | 1.9 | 58.4 | 5.1 |
| 2 3 −5 | 1.3598 | 69.01 | 2 | 138.8 | 0.6 | 119.7 | 21.5 |
| 2 6 −1 | 1.3594 | 69.03 | 2 | 413.9 | 5.1 | 49.2 | 3.6 |
| 5 3 4 | 1.3592 | 69.05 | 2 | 170.5 | 0.9 | 117.5 | 20.7 |
| 4 6 0 | 1.3548 | 69.30 | 2 | 357.7 | 3.8 | 14.0 | 0.3 |
| −4 3 2 | 1.3447 | 69.90 | 2 | 94.1 | 0.3 | 77.0 | 8.7 |

### Limits

As a test, six supercells were drawn from the harmonic phonons' own distribution of displacements, with zero-point motion. This is the rms force that the harmonic constants miss in them, as a share of the whole, at the first of 100, 300 and 600 K where it passes 40%. The test's supercell is smaller than the phonons', and has harmonic constants of its own. A large share need not shift an element's mean frequency much.

| T (K) | All atoms of S29 | Li | O | Rb | Ag | Sb | Tl |
| --- | --- | --- | --- | --- | --- | --- | --- |
| 300 | 23% | 40% | 21% | 26% | 72% | 21% | 41% |

Texture, absorption, anomalous scattering and diffuse scattering are left out. With the force constants interpolated between the supercell's own wave vectors, S29 has imaginary modes down to 0.22i THz, which are left out of any sum that meets them. At q = (−1/10, 1/10, 1/10) in the conventional cell's reciprocal axes, interpolation gives 0.14i THz, and a supercell that holds that wave vector gives 0.45 THz. So that mode is an artefact of the interpolation. For Ag in S29 72% of the rms force isn't harmonic at 300 K, so that element's motion is rough from there. No separate long-range electric term is added to the phonons, so the splitting of longitudinal from transverse optical modes is missing at Γ and rough near it.



Further known sources of error: the mesh of k-points or wave vectors; the form of the fit or interpolation.

## Local structure and the atoms' vibrations of polymorph S29

The phonons here are calculated in the learned interatomic potential that was used for the structure search.

Total scattering and X-ray absorption fine structure see distances between atoms, blurred by vibration. Neighbours tend to move together, so the blur is less than their separate motions would give. For two atoms joined by the unit vector d, the mean square relative displacement is σ² = d·U₁·d + d·U₂·d − 2⟨(d·u₁)(d·u₂)⟩, where U is an atom's own mean square displacement and the last term is summed over all the phonons with their phases.

### Polymorph S29

The phonons are the learned potential's, from a supercell of 3195 atoms and a mesh of 8×8×6 wave vectors. Distances are those of its static structure, with no thermal expansion.

#### Near contacts

Each row is a set of contacts that symmetry makes equal, in the first shell of its two elements. Two elements are listed if their shortest distance is within 1.25 times the larger of their nearest-neighbour distances. A shell ends at the widest gap in their distances that begins within 1.35 times the shortest. σ² is in Å². The last column is the share of the two atoms' separate motion at 300 K that their moving together removes.

| Pair | Length (Å) | In the primitive cell | σ² at 20 K | σ² at 100 K | σ² at 200 K | σ² at 300 K | σ² at 450 K | σ² at 600 K | Correlation |
| --- | --- | --- | --- | --- | --- | --- | --- | --- | --- |
| Li–O | 1.890 | 1 | 0.0071 | 0.0073 | 0.0080 | 0.0094 | 0.0121 | 0.0151 | 65% |
| Li–O | 1.935 | 1 | 0.0080 | 0.0082 | 0.0094 | 0.0113 | 0.0148 | 0.0187 | 54% |
| Li–O | 1.943 | 1 | 0.0084 | 0.0087 | 0.0101 | 0.0123 | 0.0164 | 0.0208 | 56% |
| Li–O | 1.958 | 1 | 0.0079 | 0.0081 | 0.0091 | 0.0109 | 0.0142 | 0.0179 | 46% |
| Li–O | 1.964 | 1 | 0.0082 | 0.0084 | 0.0095 | 0.0115 | 0.0151 | 0.0191 | 46% |
| Li–O | 1.985 | 1 | 0.0093 | 0.0097 | 0.0115 | 0.0144 | 0.0194 | 0.0249 | 46% |
| Rb–O | 2.662 | 1 | 0.0035 | 0.0044 | 0.0064 | 0.0087 | 0.0124 | 0.0162 | 50% |
| Rb–O | 2.709 | 1 | 0.0037 | 0.0047 | 0.0068 | 0.0092 | 0.0131 | 0.0172 | 45% |
| Rb–O | 2.774 | 1 | 0.0043 | 0.0059 | 0.0090 | 0.0125 | 0.0181 | 0.0237 | 40% |
| Rb–O | 2.810 | 1 | 0.0043 | 0.0065 | 0.0105 | 0.0148 | 0.0214 | 0.0282 | 31% |
| Rb–O | 2.816 | 1 | 0.0043 | 0.0055 | 0.0082 | 0.0114 | 0.0163 | 0.0213 | 35% |
| Rb–O | 2.817 | 1 | 0.0043 | 0.0056 | 0.0083 | 0.0114 | 0.0164 | 0.0215 | 36% |
| Rb–O | 2.821 | 1 | 0.0045 | 0.0070 | 0.0114 | 0.0161 | 0.0234 | 0.0308 | 40% |
| Rb–O | 2.848 | 1 | 0.0044 | 0.0060 | 0.0092 | 0.0127 | 0.0183 | 0.0241 | 29% |
| Rb–O | 2.885 | 1 | 0.0047 | 0.0079 | 0.0131 | 0.0186 | 0.0272 | 0.0359 | 33% |
| Rb–O | 2.900 | 1 | 0.0051 | 0.0075 | 0.0121 | 0.0172 | 0.0250 | 0.0329 | 27% |
| Rb–O | 2.928 | 1 | 0.0045 | 0.0070 | 0.0113 | 0.0160 | 0.0232 | 0.0306 | 20% |
| Rb–O | 2.931 | 1 | 0.0043 | 0.0063 | 0.0100 | 0.0140 | 0.0202 | 0.0266 | 22% |
| Rb–O | 2.935 | 1 | 0.0043 | 0.0062 | 0.0099 | 0.0139 | 0.0201 | 0.0264 | 21% |
| Rb–O | 2.950 | 1 | 0.0069 | 0.0100 | 0.0164 | 0.0235 | 0.0344 | 0.0455 | 39% |
| Rb–O | 2.973 | 1 | 0.0047 | 0.0071 | 0.0115 | 0.0163 | 0.0236 | 0.0312 | 21% |
| Rb–O | 2.998 | 1 | 0.0048 | 0.0070 | 0.0112 | 0.0158 | 0.0229 | 0.0302 | 16% |
| Rb–O | 3.002 | 1 | 0.0049 | 0.0073 | 0.0118 | 0.0167 | 0.0242 | 0.0319 | 19% |
| Rb–O | 3.052 | 1 | 0.0047 | 0.0072 | 0.0117 | 0.0166 | 0.0242 | 0.0319 | 16% |
| Rb–O | 3.078 | 1 | 0.0048 | 0.0070 | 0.0112 | 0.0157 | 0.0228 | 0.0300 | 16% |
| Rb–O | 3.081 | 1 | 0.0048 | 0.0070 | 0.0113 | 0.0159 | 0.0231 | 0.0305 | 18% |
| Rb–O | 3.093 | 1 | 0.0052 | 0.0078 | 0.0128 | 0.0181 | 0.0264 | 0.0349 | 13% |
| Ag–O | 2.222 | 1 | 0.0030 | 0.0035 | 0.0044 | 0.0057 | 0.0078 | 0.0101 | 59% |
| Ag–O | 2.245 | 1 | 0.0032 | 0.0035 | 0.0043 | 0.0055 | 0.0076 | 0.0098 | 57% |
| Ag–O | 2.318 | 1 | 0.0042 | 0.0063 | 0.0098 | 0.0136 | 0.0197 | 0.0259 | 41% |
| Ag–O | 2.364 | 1 | 0.0040 | 0.0054 | 0.0079 | 0.0109 | 0.0156 | 0.0204 | 42% |
| Ag–O | 2.481 | 1 | 0.0052 | 0.0081 | 0.0130 | 0.0185 | 0.0269 | 0.0356 | 40% |
| Ag–O | 2.490 | 1 | 0.0066 | 0.0151 | 0.0272 | 0.0397 | 0.0589 | 0.0781 | 35% |
| Ag–O | 2.541 | 1 | 0.0054 | 0.0080 | 0.0129 | 0.0183 | 0.0267 | 0.0352 | 28% |
| Ag–O | 2.560 | 1 | 0.0062 | 0.0126 | 0.0222 | 0.0322 | 0.0475 | 0.0630 | 25% |
| Sb–O | 1.930 | 1 | 0.0017 | 0.0018 | 0.0019 | 0.0021 | 0.0026 | 0.0031 | 72% |
| Sb–O | 1.932 | 1 | 0.0017 | 0.0018 | 0.0019 | 0.0022 | 0.0027 | 0.0033 | 72% |
| Sb–O | 1.942 | 1 | 0.0018 | 0.0018 | 0.0020 | 0.0023 | 0.0029 | 0.0035 | 68% |
| Sb–O | 1.946 | 1 | 0.0018 | 0.0018 | 0.0020 | 0.0023 | 0.0028 | 0.0035 | 71% |
| Sb–O | 1.951 | 1 | 0.0019 | 0.0019 | 0.0021 | 0.0024 | 0.0029 | 0.0035 | 70% |
| Sb–O | 1.956 | 1 | 0.0019 | 0.0020 | 0.0021 | 0.0024 | 0.0030 | 0.0037 | 71% |
| Sb–O | 1.957 | 1 | 0.0019 | 0.0020 | 0.0021 | 0.0024 | 0.0029 | 0.0036 | 78% |
| Sb–O | 1.958 | 1 | 0.0019 | 0.0019 | 0.0022 | 0.0025 | 0.0031 | 0.0038 | 68% |
| Sb–O | 1.959 | 1 | 0.0019 | 0.0020 | 0.0021 | 0.0024 | 0.0030 | 0.0036 | 71% |
| Sb–O | 1.960 | 1 | 0.0020 | 0.0020 | 0.0021 | 0.0024 | 0.0029 | 0.0035 | 76% |
| Sb–O | 1.964 | 1 | 0.0019 | 0.0020 | 0.0022 | 0.0025 | 0.0031 | 0.0038 | 76% |
| Sb–O | 1.967 | 1 | 0.0020 | 0.0020 | 0.0021 | 0.0024 | 0.0029 | 0.0036 | 78% |
| Sb–O | 1.972 | 1 | 0.0021 | 0.0021 | 0.0022 | 0.0025 | 0.0031 | 0.0037 | 77% |
| Sb–O | 1.976 | 1 | 0.0021 | 0.0021 | 0.0022 | 0.0025 | 0.0031 | 0.0037 | 76% |
| Sb–O | 1.979 | 1 | 0.0021 | 0.0022 | 0.0023 | 0.0026 | 0.0032 | 0.0039 | 76% |
| Sb–O | 1.979 | 1 | 0.0020 | 0.0021 | 0.0022 | 0.0026 | 0.0032 | 0.0039 | 69% |
| Sb–O | 1.981 | 1 | 0.0020 | 0.0021 | 0.0024 | 0.0028 | 0.0035 | 0.0044 | 64% |
| Sb–O | 1.987 | 1 | 0.0022 | 0.0022 | 0.0023 | 0.0026 | 0.0033 | 0.0040 | 75% |
| Sb–O | 1.989 | 1 | 0.0020 | 0.0021 | 0.0023 | 0.0026 | 0.0033 | 0.0041 | 67% |
| Sb–O | 1.989 | 1 | 0.0022 | 0.0022 | 0.0024 | 0.0027 | 0.0033 | 0.0041 | 75% |
| Sb–O | 1.989 | 1 | 0.0022 | 0.0022 | 0.0024 | 0.0027 | 0.0034 | 0.0041 | 72% |
| Sb–O | 1.989 | 1 | 0.0022 | 0.0022 | 0.0023 | 0.0027 | 0.0033 | 0.0041 | 74% |
| Sb–O | 1.990 | 1 | 0.0022 | 0.0022 | 0.0023 | 0.0026 | 0.0033 | 0.0040 | 73% |
| Sb–O | 1.990 | 1 | 0.0022 | 0.0022 | 0.0024 | 0.0027 | 0.0033 | 0.0041 | 72% |
| Sb–O | 1.992 | 1 | 0.0021 | 0.0021 | 0.0024 | 0.0027 | 0.0035 | 0.0043 | 75% |
| Sb–O | 1.992 | 1 | 0.0022 | 0.0022 | 0.0024 | 0.0027 | 0.0034 | 0.0041 | 73% |
| Sb–O | 1.993 | 1 | 0.0022 | 0.0022 | 0.0024 | 0.0027 | 0.0034 | 0.0042 | 75% |
| Sb–O | 1.993 | 1 | 0.0022 | 0.0022 | 0.0024 | 0.0027 | 0.0034 | 0.0042 | 72% |
| Sb–O | 1.993 | 1 | 0.0021 | 0.0022 | 0.0024 | 0.0027 | 0.0034 | 0.0043 | 75% |
| Sb–O | 1.994 | 1 | 0.0022 | 0.0022 | 0.0024 | 0.0027 | 0.0034 | 0.0041 | 73% |
| Sb–O | 1.995 | 1 | 0.0022 | 0.0023 | 0.0024 | 0.0027 | 0.0034 | 0.0042 | 76% |
| Sb–O | 1.995 | 1 | 0.0022 | 0.0022 | 0.0024 | 0.0027 | 0.0034 | 0.0042 | 72% |
| Sb–O | 1.995 | 1 | 0.0022 | 0.0023 | 0.0024 | 0.0027 | 0.0034 | 0.0042 | 74% |
| Sb–O | 1.996 | 1 | 0.0022 | 0.0022 | 0.0024 | 0.0027 | 0.0034 | 0.0042 | 72% |
| Sb–O | 1.996 | 1 | 0.0021 | 0.0022 | 0.0024 | 0.0028 | 0.0035 | 0.0043 | 73% |
| Sb–O | 1.997 | 1 | 0.0021 | 0.0022 | 0.0024 | 0.0028 | 0.0036 | 0.0044 | 72% |
| Sb–O | 1.999 | 1 | 0.0021 | 0.0022 | 0.0024 | 0.0028 | 0.0035 | 0.0043 | 65% |
| Sb–O | 1.999 | 1 | 0.0022 | 0.0022 | 0.0024 | 0.0027 | 0.0034 | 0.0042 | 74% |
| Sb–O | 2.000 | 1 | 0.0022 | 0.0022 | 0.0024 | 0.0027 | 0.0034 | 0.0042 | 72% |
| Sb–O | 2.005 | 1 | 0.0022 | 0.0023 | 0.0025 | 0.0028 | 0.0035 | 0.0044 | 72% |
| Sb–O | 2.006 | 1 | 0.0023 | 0.0023 | 0.0025 | 0.0029 | 0.0036 | 0.0045 | 73% |
| Sb–O | 2.008 | 1 | 0.0023 | 0.0023 | 0.0025 | 0.0029 | 0.0037 | 0.0045 | 73% |
| Sb–O | 2.009 | 1 | 0.0022 | 0.0023 | 0.0024 | 0.0028 | 0.0035 | 0.0043 | 74% |
| Sb–O | 2.013 | 1 | 0.0023 | 0.0024 | 0.0026 | 0.0030 | 0.0038 | 0.0048 | 72% |
| Sb–O | 2.014 | 1 | 0.0023 | 0.0024 | 0.0025 | 0.0029 | 0.0037 | 0.0046 | 71% |
| Sb–O | 2.016 | 1 | 0.0024 | 0.0024 | 0.0026 | 0.0030 | 0.0038 | 0.0047 | 70% |
| Sb–O | 2.018 | 1 | 0.0024 | 0.0024 | 0.0027 | 0.0031 | 0.0039 | 0.0049 | 72% |
| Sb–O | 2.020 | 1 | 0.0024 | 0.0024 | 0.0026 | 0.0030 | 0.0038 | 0.0048 | 73% |
| Sb–O | 2.028 | 1 | 0.0024 | 0.0024 | 0.0027 | 0.0031 | 0.0039 | 0.0049 | 69% |
| Sb–O | 2.031 | 1 | 0.0024 | 0.0025 | 0.0027 | 0.0032 | 0.0041 | 0.0051 | 73% |
| Sb–O | 2.032 | 1 | 0.0024 | 0.0024 | 0.0027 | 0.0031 | 0.0040 | 0.0049 | 69% |
| Sb–O | 2.037 | 1 | 0.0025 | 0.0025 | 0.0028 | 0.0032 | 0.0041 | 0.0052 | 71% |
| Sb–O | 2.041 | 1 | 0.0025 | 0.0026 | 0.0028 | 0.0034 | 0.0043 | 0.0054 | 69% |
| Sb–O | 2.053 | 1 | 0.0026 | 0.0027 | 0.0030 | 0.0035 | 0.0046 | 0.0058 | 71% |
| Tl–O | 2.596 | 1 | 0.0042 | 0.0074 | 0.0123 | 0.0176 | 0.0257 | 0.0339 | 31% |
| Tl–O | 2.600 | 1 | 0.0037 | 0.0064 | 0.0107 | 0.0152 | 0.0222 | 0.0293 | 33% |
| Tl–O | 2.601 | 1 | 0.0059 | 0.0089 | 0.0145 | 0.0207 | 0.0304 | 0.0402 | 50% |
| Tl–O | 2.645 | 1 | 0.0060 | 0.0089 | 0.0146 | 0.0208 | 0.0305 | 0.0403 | 43% |
| Tl–O | 2.729 | 1 | 0.0042 | 0.0085 | 0.0148 | 0.0213 | 0.0313 | 0.0415 | 16% |
| Tl–O | 2.751 | 1 | 0.0044 | 0.0075 | 0.0124 | 0.0177 | 0.0259 | 0.0341 | 19% |
| Tl–O | 2.811 | 1 | 0.0042 | 0.0085 | 0.0148 | 0.0214 | 0.0314 | 0.0415 | 17% |
| Tl–O | 2.845 | 1 | 0.0042 | 0.0071 | 0.0116 | 0.0165 | 0.0241 | 0.0318 | 16% |
| Tl–O | 2.848 | 1 | 0.0049 | 0.0091 | 0.0155 | 0.0223 | 0.0328 | 0.0434 | 15% |
| Tl–O | 2.913 | 1 | 0.0043 | 0.0084 | 0.0146 | 0.0210 | 0.0308 | 0.0407 | 15% |
| Tl–O | 2.965 | 1 | 0.0052 | 0.0095 | 0.0163 | 0.0236 | 0.0346 | 0.0458 | 9% |
| Tl–O | 3.004 | 1 | 0.0060 | 0.0134 | 0.0241 | 0.0353 | 0.0522 | 0.0692 | 4% |
| Tl–O | 3.026 | 1 | 0.0049 | 0.0090 | 0.0153 | 0.0219 | 0.0322 | 0.0426 | 6% |
| Tl–O | 3.199 | 1 | 0.0049 | 0.0090 | 0.0155 | 0.0222 | 0.0327 | 0.0432 | 8% |
| Rb–Tl | 3.100 | 1 | 0.0022 | 0.0032 | 0.0056 | 0.0081 | 0.0119 | 0.0158 | 71% |
| Rb–Tl | 3.166 | 1 | 0.0023 | 0.0036 | 0.0063 | 0.0092 | 0.0136 | 0.0181 | 70% |
| Rb–Tl | 3.544 | 1 | 0.0033 | 0.0067 | 0.0125 | 0.0185 | 0.0275 | 0.0366 | 39% |
| Rb–Tl | 3.600 | 1 | 0.0034 | 0.0068 | 0.0127 | 0.0187 | 0.0279 | 0.0371 | 35% |
| Tl–Tl | 3.009 | 1 | 0.0017 | 0.0031 | 0.0057 | 0.0083 | 0.0124 | 0.0165 | 77% |

Where a shell is narrow, a measurement sees its thermal σ² and the static variance of its lengths added together. By kind, and split at any gap of over 0.2 Å, these are:

| Pair | Contacts in the primitive cell | Mean length (Å) | Static variance (Å²) | Thermal σ² at 20 K (Å²) | At 300 K | Range of lengths (Å) | Range of σ² at 300 K |
| --- | --- | --- | --- | --- | --- | --- | --- |
| Li–O | 6 | 1.946 | 0.0009 | 0.0082 | 0.0116 | 1.890 to 1.985 | 0.0094 to 0.0144 |
| Rb–O | 21 | 2.908 | 0.0140 | 0.0046 | 0.0150 | 2.662 to 3.093 | 0.0087 to 0.0235 |
| Ag–O | 8 | 2.403 | 0.0155 | 0.0047 | 0.0181 | 2.222 to 2.560 | 0.0055 to 0.0397 |
| Sb–O | 54 | 1.991 | 0.0007 | 0.0022 | 0.0027 | 1.930 to 2.053 | 0.0021 to 0.0035 |
| Tl–O | 14 | 2.824 | 0.0315 | 0.0048 | 0.0213 | 2.596 to 3.199 | 0.0152 to 0.0353 |
| Rb–Tl from 3.10 Å | 2 | 3.133 | 0.0011 | 0.0022 | 0.0086 | 3.100 to 3.166 | 0.0081 to 0.0092 |
| Rb–Tl from 3.54 Å | 2 | 3.572 | 0.0008 | 0.0033 | 0.0186 | 3.544 to 3.600 | 0.0185 to 0.0187 |
| Tl–Tl | 1 | 3.009 | 0.0000 | 0.0017 | 0.0083 | 3.009 to 3.009 | 0.0083 to 0.0083 |

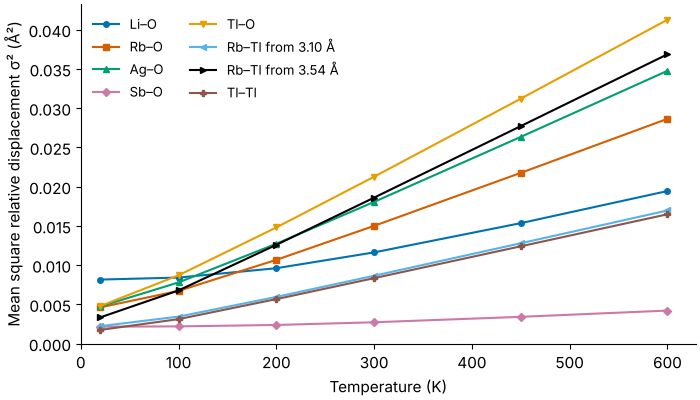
The mean σ² of each kind of near contact in S29. A stiff bond has a small value that rises slowly.

#### Pair distribution

Every pair within 13.5 Å adds a Gaussian of variance σ² at its distance. With ρᵢⱼ(r) the pairs of two elements per Å and per atom, each counted from both of its atoms, ρ the atoms per Å³ and w an element's weight, G(r) = Σ wᵢ·wⱼ·ρᵢⱼ(r)/(⟨w⟩²·r) − 4πr·ρ. Here ρ = 1/13.761. For X-rays w is taken as the atomic number, and for neutrons it is the natural element's scattering length in pymatgen's table. That length is negative for Li, whose pairs with the other elements give negative peaks. At 300 K, in 1/Å²:

| r (Å) | X-rays | neutrons |
| --- | --- | --- |
| 1.20 | −1.10 | −1.10 |
| 1.30 | −1.19 | −1.19 |
| 1.40 | −1.28 | −1.28 |
| 1.50 | −1.37 | −1.37 |
| 1.60 | −1.46 | −1.46 |
| 1.70 | −1.55 | −1.57 |
| 1.80 | −1.61 | −1.69 |
| 1.90 | 0.28 | 0.79 |
| 2.00 | 4.23 | 6.18 |
| 2.10 | −0.83 | −0.52 |
| 2.20 | −1.79 | −1.71 |
| 2.30 | −1.83 | −1.73 |
| 2.40 | −1.90 | −1.79 |
| 2.50 | −1.83 | −1.43 |
| 2.60 | −1.53 | 0.46 |
| 2.70 | −1.20 | 2.47 |
| 2.80 | −0.94 | 3.24 |
| 2.90 | −0.30 | 3.10 |
| 3.00 | 4.61 | 2.77 |
| 3.10 | 0.19 | 0.14 |
| 3.20 | −1.42 | −1.48 |
| 3.30 | −0.91 | −1.90 |
| 3.40 | 0.64 | −1.52 |
| 3.50 | 2.31 | −0.37 |
| 3.60 | 3.50 | 0.62 |
| 3.70 | 3.05 | −0.14 |
| 3.80 | 0.86 | −0.96 |
| 3.90 | −0.28 | −0.43 |
| 4.00 | −1.17 | −0.22 |
| 4.10 | −1.50 | −1.24 |
| 4.20 | −1.35 | −1.41 |
| 4.30 | −0.91 | −1.09 |
| 4.40 | −0.09 | −0.43 |
| 4.50 | 0.57 | 0.02 |
| 4.60 | 0.87 | −0.01 |
| 4.70 | 2.70 | 0.87 |
| 4.80 | 3.19 | 0.83 |
| 4.90 | 1.81 | 1.05 |
| 5.00 | −0.42 | 1.53 |
| 5.10 | −1.38 | 1.51 |
| 5.20 | −1.66 | 0.90 |
| 5.30 | −1.82 | 0.39 |
| 5.40 | −1.95 | −0.02 |
| 5.50 | −2.10 | −0.68 |
| 5.60 | −2.10 | −1.17 |
| 5.70 | −1.78 | −1.24 |
| 5.80 | −1.32 | −1.07 |
| 5.90 | −1.12 | −1.03 |
| 6.00 | 0.68 | −0.35 |
| 6.10 | −0.12 | −0.35 |
| 6.20 | −0.85 | −0.32 |
| 6.30 | −0.25 | 0.47 |
| 6.40 | 0.24 | 0.61 |
| 6.50 | 0.77 | 0.20 |
| 6.60 | 1.39 | −0.06 |
| 6.70 | 1.28 | −0.42 |
| 6.80 | 0.89 | −0.28 |
| 6.90 | 0.47 | −0.26 |
| 7.00 | 0.84 | −0.41 |
| 7.10 | 2.04 | −0.32 |
| 7.20 | 1.12 | −0.37 |
| 7.30 | 0.19 | −0.10 |
| 7.40 | 0.43 | 0.76 |
| 7.50 | 0.65 | 1.47 |
| 7.60 | 0.23 | 1.50 |
| 7.70 | −0.34 | 0.92 |
| 7.80 | −0.99 | 0.42 |
| 7.90 | −0.89 | 0.49 |
| 8.00 | 0.63 | 0.67 |

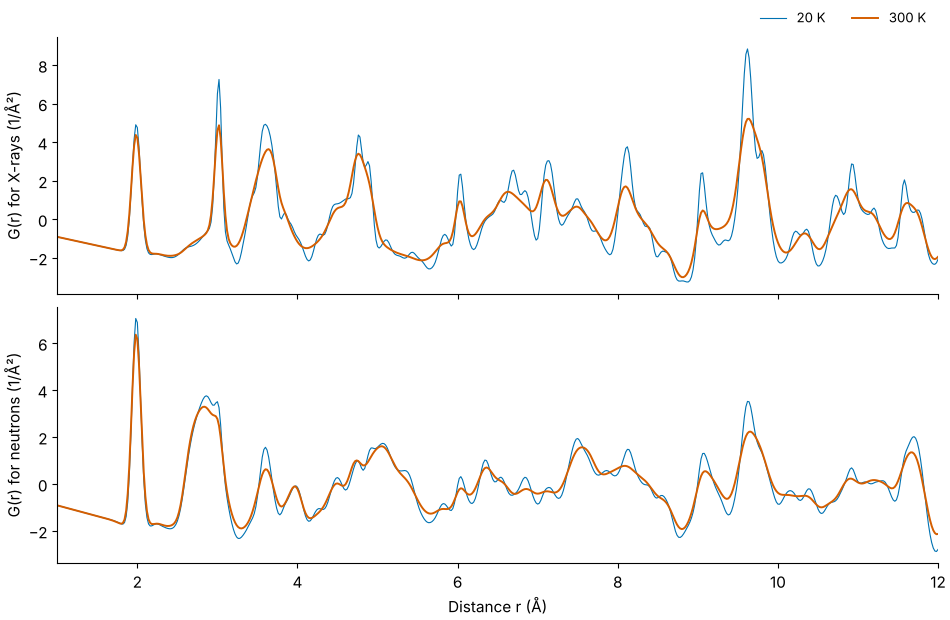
The reduced pair distribution function of S29 at 20 and 300 K, weighted for X-rays and for neutrons. The peaks' widths come from harmonic vibration alone, with no instrument's blur.

#### Kinetic energies and isotopes

An atom's kinetic energy K is half of its share of every mode's energy, and its mean force constant is its mass times its mean square angular frequency. K exceeds the classical 3kT/2 by an amount that, when hot, goes as the force constant over the mass, so among one element's sites the stiffest draws the heavy isotopes most. Modes too soft to count elsewhere are given their classical energy here. For a nominal isotope one unit heavier than the element's mean mass m, whether or not it has one, ln β = (K/kT − 3/2)/(m + 1), to first order in the mass. For the first site below at 300 K that is (49.779/25.852 − 1.5)/(6.94 + 1) = 53.59×10⁻³. Between two phases at equilibrium the difference of their 1000 ln β is the vibrational part of the fractionation, per thousand. In the heaviest elements the nucleus's size matters more.

| Element | Atoms | Nearest neighbour (Å) | K at 20 K (meV) | K at 300 K | K at 600 K | Force constant (N/m) | 1000 ln β at 300 K | At 600 K |
| --- | --- | --- | --- | --- | --- | --- | --- | --- |
| Li | 1 | 1.935 | 35.286 | 49.779 | 83.367 | 65 | 53.59 | 14.16 |
| Li | 1 | 1.890 | 36.734 | 50.674 | 83.865 | 71 | 57.96 | 15.37 |
| O | 1 | 1.958 | 44.122 | 55.156 | 86.386 | 230 | 37.27 | 10.05 |
| O | 1 | 2.041 | 39.889 | 52.549 | 84.916 | 191 | 31.34 | 8.37 |
| O | 1 | 1.958 | 38.792 | 53.597 | 85.803 | 218 | 33.72 | 9.38 |
| O | 1 | 2.013 | 41.320 | 53.624 | 85.539 | 208 | 33.78 | 9.08 |
| O | 1 | 1.964 | 45.432 | 56.104 | 86.940 | 245 | 39.42 | 10.68 |
| O | 1 | 1.890 | 43.801 | 56.100 | 87.138 | 253 | 39.42 | 10.90 |
| O | 1 | 1.979 | 43.604 | 55.081 | 86.373 | 230 | 37.10 | 10.03 |
| O | 1 | 1.995 | 42.731 | 54.416 | 85.983 | 220 | 35.59 | 9.59 |
| O | 1 | 1.957 | 42.997 | 55.632 | 86.894 | 247 | 38.35 | 10.62 |
| O | 1 | 1.992 | 43.232 | 54.878 | 86.266 | 228 | 36.64 | 9.91 |
| O | 1 | 2.016 | 43.109 | 54.362 | 85.920 | 218 | 35.46 | 9.52 |
| O | 1 | 1.930 | 39.729 | 54.880 | 86.677 | 244 | 36.64 | 10.38 |
| O | 1 | 2.005 | 43.765 | 54.872 | 86.218 | 226 | 36.62 | 9.86 |
| O | 1 | 1.990 | 43.530 | 54.990 | 86.320 | 229 | 36.89 | 9.97 |
| O | 1 | 1.943 | 42.983 | 55.224 | 86.576 | 237 | 37.42 | 10.26 |
| O | 1 | 1.972 | 43.451 | 55.106 | 86.398 | 231 | 37.15 | 10.06 |
| O | 1 | 1.989 | 43.217 | 54.737 | 86.166 | 225 | 36.31 | 9.80 |
| O | 1 | 1.985 | 42.869 | 54.953 | 86.391 | 232 | 36.81 | 10.05 |
| O | 1 | 1.989 | 42.578 | 54.451 | 86.020 | 221 | 35.66 | 9.63 |
| O | 1 | 2.020 | 43.755 | 54.777 | 86.155 | 224 | 36.41 | 9.78 |
| O | 1 | 1.932 | 40.270 | 55.134 | 86.828 | 248 | 37.22 | 10.55 |
| O | 1 | 1.994 | 44.456 | 55.381 | 86.514 | 234 | 37.78 | 10.19 |
| O | 1 | 1.960 | 45.493 | 56.600 | 87.288 | 255 | 40.55 | 11.07 |
| O | 1 | 1.951 | 42.306 | 55.435 | 86.826 | 245 | 37.90 | 10.55 |
| O | 1 | 1.976 | 43.803 | 55.281 | 86.494 | 234 | 37.55 | 10.17 |
| O | 1 | 1.989 | 43.665 | 55.021 | 86.330 | 229 | 36.96 | 9.98 |
| O | 1 | 1.935 | 43.285 | 55.406 | 86.674 | 240 | 37.84 | 10.37 |
| Rb | 1 | 2.709 | 8.870 | 39.531 | 77.935 | 52 | 0.34 | 0.08 |
| Rb | 1 | 2.662 | 9.194 | 39.584 | 77.962 | 55 | 0.36 | 0.09 |
| Rb | 1 | 2.810 | 9.815 | 39.732 | 78.036 | 65 | 0.43 | 0.11 |
| Ag | 1 | 2.245 | 8.406 | 39.610 | 77.978 | 73 | 0.30 | 0.08 |
| Ag | 1 | 2.222 | 8.236 | 39.652 | 78.001 | 77 | 0.31 | 0.08 |
| Sb | 1 | 1.979 | 22.228 | 44.299 | 80.469 | 574 | 1.74 | 0.46 |
| Sb | 1 | 1.956 | 22.311 | 44.339 | 80.492 | 579 | 1.75 | 0.46 |
| Sb | 1 | 1.957 | 22.392 | 44.438 | 80.549 | 590 | 1.78 | 0.47 |
| Sb | 1 | 1.946 | 22.451 | 44.370 | 80.507 | 582 | 1.76 | 0.46 |
| Sb | 1 | 1.930 | 22.275 | 44.318 | 80.479 | 576 | 1.75 | 0.46 |
| Sb | 1 | 1.989 | 22.211 | 44.348 | 80.498 | 580 | 1.76 | 0.46 |
| Sb | 1 | 1.942 | 22.241 | 44.287 | 80.461 | 572 | 1.74 | 0.46 |
| Sb | 1 | 1.932 | 22.701 | 44.486 | 80.575 | 595 | 1.80 | 0.48 |
| Sb | 1 | 1.960 | 22.437 | 44.457 | 80.558 | 592 | 1.79 | 0.47 |
| Tl | 1 | 2.596 | 6.452 | 39.220 | 77.779 | 73 | 0.08 | 0.02 |
| Tl | 1 | 2.601 | 6.011 | 39.164 | 77.751 | 63 | 0.07 | 0.02 |

### Limits

As a test, six supercells were drawn from the harmonic phonons' own distribution of displacements, with zero-point motion. This is the rms force that the harmonic constants miss in them, as a share of the whole, at the first of 100, 300 and 600 K where it passes 40%. The test's supercell is smaller than the phonons', and has harmonic constants of its own. A large share need not shift an element's mean frequency much.

| T (K) | All atoms of S29 | Li | O | Rb | Ag | Sb | Tl |
| --- | --- | --- | --- | --- | --- | --- | --- |
| 300 | 23% | 40% | 21% | 26% | 72% | 21% | 41% |

The motion is harmonic, so the peaks are symmetric. These values have no error bar of their own. With the force constants interpolated between the supercell's own wave vectors, S29 has imaginary modes down to 0.22i THz, which are left out of any sum that meets them. At q = (−1/10, 1/10, 1/10) in the conventional cell's reciprocal axes, interpolation gives 0.14i THz, and a supercell that holds that wave vector gives 0.45 THz. So that mode is an artefact of the interpolation. For Ag in S29 72% of the rms force isn't harmonic at 300 K, so that element's motion is rough from there. No separate long-range electric term is added to the phonons, so the splitting of longitudinal from transverse optical modes is missing at Γ and rough near it.

## Optical properties of Rb3Li2Tl2Ag2Sb9O27 in polymorph S29

It is one ordered structure, in space group P1.

#### Set-up

The cell has 45 atoms, and these vectors in Å, which fix the axes x, y and z and all fractional coordinates: a₁ = (8.1221, 0.0011, -0.0021); a₂ = (3.3840, 8.4505, 0.0010); a₃ = (0.2698, 3.1793, 9.0976). The ground state is that of r²SCAN+rVV10 in VASP, at 600 eV on a 3×2×2 mesh, with 398 valence electrons.

```
       N       E                     dE             d eps       ncg     rms          rms(c)
DAV:   1     0.155878486439E+05    0.15588E+05   -0.64913E+04  6240   0.157E+04
DAV:   2     0.652917886034E+04   -0.90587E+04   -0.78597E+04  4232   0.267E+03
DAV:   3     0.171773444781E+04   -0.48114E+04   -0.44904E+04  4912   0.894E+02
DAV:   4     0.560476489635E+02   -0.16617E+04   -0.15509E+04  7056   0.725E+02
DAV:   5    -0.484953091410E+03   -0.54100E+03   -0.48947E+03  7512   0.596E+02
DAV:   6    -0.706085688921E+03   -0.22113E+03   -0.20218E+03  7616   0.436E+02    0.108E+03
DAV:   7    -0.654294130643E+03    0.51792E+02   -0.89076E+02  7664   0.287E+02    0.419E+02
DAV:   8    -0.662872457722E+03   -0.85783E+01   -0.21977E+02  7512   0.138E+02    0.266E+02
DAV:   9    -0.643298238760E+03    0.19574E+02   -0.12389E+02  7672   0.151E+02    0.514E+01
DAV:  10    -0.650040733178E+03   -0.67425E+01   -0.72325E+01  7680   0.701E+01    0.801E+01
DAV:  11    -0.654048203859E+03   -0.40075E+01   -0.20465E+01  7640   0.334E+01    0.141E+02
DAV:  12    -0.650137024952E+03    0.39112E+01   -0.14699E+01  6504   0.552E+01    0.154E+02
DAV:  13    -0.650198968890E+03   -0.61944E-01   -0.98462E+00  7440   0.247E+01    0.169E+02
DAV:  14    -0.650502805003E+03   -0.30384E+00   -0.30307E+00  7640   0.124E+01    0.185E+02
DAV:  15    -0.650640108742E+03   -0.13730E+00   -0.80883E-01  7680   0.547E+00    0.197E+02
DAV:  16    -0.650607493751E+03    0.32615E-01   -0.60176E-01  7080   0.713E+00    0.200E+02
DAV:  17    -0.650286523092E+03    0.32097E+00   -0.15257E+00  6840   0.156E+01    0.162E+02
DAV:  18    -0.650084152096E+03    0.20237E+00   -0.87534E-01  7272   0.137E+01    0.141E+02
DAV:  19    -0.650130374372E+03   -0.46222E-01   -0.52159E-01  7640   0.452E+00    0.136E+02
DAV:  20    -0.650161687456E+03   -0.31313E-01   -0.16134E-01  7536   0.328E+00    0.126E+02
DAV:  21    -0.650168762265E+03   -0.70748E-02   -0.10480E-01  7424   0.229E+00    0.107E+02
DAV:  22    -0.650143030976E+03    0.25731E-01   -0.48331E-02  6912   0.227E+00    0.100E+02
DAV:  23    -0.650141304398E+03    0.17266E-02   -0.16959E-02  7432   0.156E+00    0.945E+01
DAV:  24    -0.650114731395E+03    0.26573E-01   -0.15522E-02  7336   0.163E+00    0.759E+01
DAV:  25    -0.650109520433E+03    0.52110E-02   -0.68276E-03  6984   0.952E-01    0.738E+01
DAV:  26    -0.650110129594E+03   -0.60916E-03   -0.17289E-03  7584   0.287E-01    0.735E+01
DAV:  27    -0.650111588556E+03   -0.14590E-02   -0.71512E-04  6928   0.218E-01    0.732E+01
DAV:  28    -0.650106815105E+03    0.47735E-02   -0.27550E-03  6800   0.712E-01    0.717E+01
DAV:  29    -0.650094501826E+03    0.12313E-01   -0.10706E-02  6992   0.128E+00    0.618E+01
DAV:  30    -0.650094219863E+03    0.28196E-03   -0.30635E-03  7472   0.434E-01    0.612E+01
DAV:  31    -0.650094270416E+03   -0.50553E-04   -0.10984E-03  5944   0.197E-01    0.610E+01
DAV:  32    -0.650096885612E+03   -0.26152E-02   -0.49359E-03  6992   0.141E+00    0.563E+01
DAV:  33    -0.650100389252E+03   -0.35036E-02   -0.17249E-02  7240   0.151E+00    0.472E+01
DAV:  34    -0.650100047776E+03    0.34148E-03   -0.42375E-03  7448   0.626E-01    0.459E+01
DAV:  35    -0.650101008450E+03   -0.96067E-03   -0.14083E-03  6720   0.246E-01    0.459E+01
DAV:  36    -0.650095819088E+03    0.51894E-02   -0.37519E-03  6808   0.576E-01    0.413E+01
DAV:  37    -0.650091821357E+03    0.39977E-02   -0.24852E-03  6912   0.384E-01    0.409E+01
DAV:  38    -0.650092396617E+03   -0.57526E-03   -0.11358E-03  6264   0.268E-01    0.405E+01
DAV:  39    -0.650084684969E+03    0.77116E-02   -0.25479E-03  6704   0.517E-01    0.369E+01
DAV:  40    -0.650068572812E+03    0.16112E-01   -0.66704E-03  7640   0.763E-01    0.315E+01
DAV:  41    -0.650057118634E+03    0.11454E-01   -0.94110E-03  7392   0.684E-01    0.269E+01
DAV:  42    -0.650052090149E+03    0.50285E-02   -0.65950E-03  7256   0.585E-01    0.228E+01
DAV:  43    -0.650044407175E+03    0.76830E-02   -0.81123E-03  6760   0.906E-01    0.175E+01
DAV:  44    -0.650038602763E+03    0.58044E-02   -0.14658E-02  7192   0.136E+00    0.125E+01
DAV:  45    -0.650039885768E+03   -0.12830E-02   -0.11284E-02  7680   0.931E-01    0.101E+01
DAV:  46    -0.650040553707E+03   -0.66794E-03   -0.55925E-03  7632   0.568E-01    0.891E+00
DAV:  47    -0.650037728833E+03    0.28249E-02   -0.85219E-03  6792   0.124E+00    0.533E+00
DAV:  48    -0.650036751451E+03    0.97738E-03   -0.13781E-02  7680   0.923E-01    0.106E+00
DAV:  49    -0.650037487281E+03   -0.73583E-03   -0.74583E-03  7456   0.511E-01    0.414E-01
DAV:  50    -0.650037812119E+03   -0.32484E-03   -0.37626E-03  5992   0.280E-01    0.332E-01
DAV:  51    -0.650038047232E+03   -0.23511E-03   -0.22403E-03  5448   0.179E-01    0.295E-01
DAV:  52    -0.650038178812E+03   -0.13158E-03   -0.14179E-03  3744   0.241E-01    0.553E-01
DAV:  53    -0.650038167870E+03    0.10942E-04   -0.15641E-03  7264   0.376E-01    0.380E-01
DAV:  54    -0.650038287419E+03   -0.11955E-03   -0.12024E-03  6376   0.233E-01    0.984E-01
DAV:  55    -0.650038337884E+03   -0.50465E-04   -0.59886E-04  5040   0.128E-01    0.994E-01
DAV:  56    -0.650038334055E+03    0.38295E-05   -0.22949E-04  3216   0.995E-02    0.664E-01
DAV:  57    -0.650038330472E+03    0.35825E-05   -0.15636E-04  4096   0.958E-02    0.216E-01
DAV:  58    -0.650038339465E+03   -0.89932E-05   -0.39079E-05  3000   0.872E-02
   1 F= -.65003834E+03 E0= -.65003834E+03  d E =-.530043E-25
```

Its density was then held while many empty bands were found on other meshes. ε₂ is the sum of the squared dipoles of all the vertical transitions at each energy, broadened by Gaussians of 0.1 eV, since tetrahedra need too much memory in so large a cell. This treats electrons and holes as independent, so it has no excitons, no local fields and no transitions that need a phonon. These are the optical run's main settings.

```
ENCUT = 600
NBANDS = 381
ISMEAR = 0
SIGMA = 0.1
METAGGA = R2SCAN
LUSE_VDW = True
BPARAM = 11.95
CPARAM = 0.0093
ICHARG = 11
LOPTICS = True
OMEGAMAX = 120
NEDOS = 12001
CSHIFT = 1e-06
```

#### Convergence

Both meshes are moved off Γ by half a step, along each axis that has more than one point. A point that lies right on a light band's edge gives that edge too much weight, and here the edge is at Γ.

On the 3×2×2 mesh VASP's real part begins with the static tensor:

```
  frequency dependent      REAL DIELECTRIC FUNCTION (independent particle, no local field effects) density-density
     E(ev)        X           Y           Z
    0.000000    3.896687    4.118666    3.948771
```

On the 4×3×3 mesh VASP's real part begins with the static tensor:

```
  frequency dependent      REAL DIELECTRIC FUNCTION (independent particle, no local field effects) density-density
     E(ev)        X           Y           Z
    0.000000    3.904901    4.152340    3.944217
```

| Mesh | Distinct points | Bands | Complete to (eV) | Least direct gap (eV) | ε₁(0) along x | Along y | Along z | Mean |
| --- | --- | --- | --- | --- | --- | --- | --- | --- |
| 3×2×2 | 6 | 384 | 23.76 | 1.969 | 3.896 | 4.118 | 3.948 | 3.988 |
| 4×3×3 | 18 | 384 | 23.73 | 1.800 | 3.905 | 4.152 | 3.944 | 4.000 |

A run is complete up to its top band's lowest level, measured from the valence top. VASP rounds the number of bands up to suit its processors, so two meshes can have unlike numbers. The finer mesh is the one used from here on. As a check, the static limit was also summed directly from the dipoles at the mesh's points, as ε = 1 + (8π e²/V) Σ w r²/ΔE, where r² is the squared dipole as a mean over x, y and z, with e² = 14.400 eV Å, V = 624.34 Å³ and w each point's weight with its spins. That gives 4.000, against 4.000 from VASP. Up to 21 eV, where both runs are complete, this sum is 3.838 on the coarser mesh and 3.851 on the finer. The table shows how this sum and the oscillator strengths build up with the transitions' energy.

| Up to (eV) | ε₁(0) so far | Electrons' worth of strength |
| --- | --- | --- |
| 2 | 1.003 | 0.00 |
| 3 | 1.052 | 0.16 |
| 4 | 1.265 | 1.34 |
| 5 | 1.531 | 3.77 |
| 6 | 1.772 | 7.07 |
| 7 | 2.047 | 12.40 |
| 8 | 2.337 | 19.78 |
| 9 | 2.596 | 28.21 |
| 10 | 2.825 | 37.56 |
| 12 | 3.174 | 56.32 |
| 14 | 3.384 | 72.34 |
| 16 | 3.545 | 88.73 |
| 18 | 3.696 | 108.41 |
| 20 | 3.806 | 126.28 |
| 22 | 3.882 | 141.40 |
| 24 | 3.923 | 151.14 |
| 26 | 3.949 | 158.42 |
| 28 | 3.960 | 162.04 |
| 30 | 3.966 | 164.48 |
| all | 4.000 | 191.47 |

A complete set of bands would give about the cell's 398 electrons, so 207 are missing, all in transitions above 23.73 eV. One electron's strength at the energy ΔE adds (4π e² ħ²/mV)/ΔE² = 2.21 eV²/ΔE² to the static permittivity. So the permittivity here is too low, by at most 207 × 2.21/23.73² = 0.81, and by less as far as those transitions lie higher.

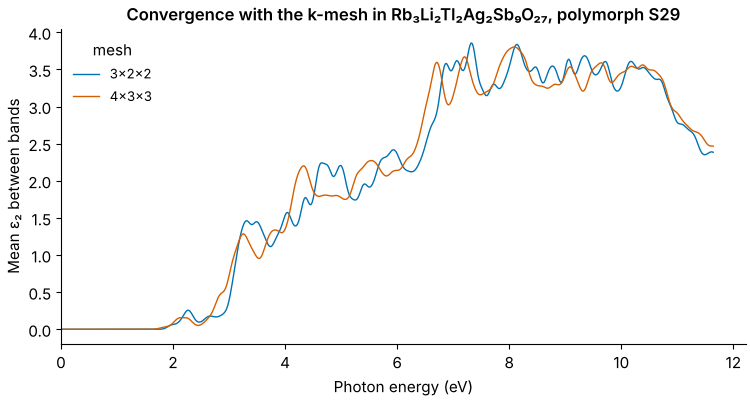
The mean ε₂ of transitions between bands on each k-mesh, as calculated, with no shift and no further smoothing.

#### The gap

The band edges were sought on the finer mesh and in a further run at the held density, at Γ and at the band edges' own points. These are VASP's levels in eV round the gap, where the edges and the least direct gap lie.

```
 k-point    18 :       0.3750    0.5000    0.5000
  band No.  band energies     occupation
    198       3.7246      2.00000
    199       3.9755      2.00000
    200       6.7456      0.00000
    201       6.7935      0.00000
 k-point     3 :       0.0000    0.0000    0.0000
  band No.  band energies     occupation
    198       3.5927      2.00000
    199       3.8754      2.00000
    200       5.5283      0.00000
    201       7.1509      0.00000
```

So r²SCAN+rVV10 has the valence top at (0.375, 0.5, 0.5) and the conduction bottom at Γ, and its gap is 5.5283 − 3.9755 = 1.553 eV. The least direct gap is 1.653 eV, at Γ.

A semilocal functional tends to make gaps too narrow, so the levels were calculated again in the hybrid HSE06. A gap needs fewer k-points than a spectrum does. It was run at 500 eV on a 2×2×2 mesh, with the band edges' own points added at no weight where the mesh lacks them. r²SCAN was run first with the same settings and no rVV10, to give the starting orbitals and a gap to compare with.

```
 k-point     8 :       0.5000    0.5000    0.5000
  band No.  band energies     occupation
    198       3.7426      2.00000
    199       3.9980      2.00000
    200       6.8267      0.00000
    201       6.9382      0.00000
 k-point     1 :       0.0000    0.0000    0.0000
  band No.  band energies     occupation
    198       3.6095      2.00000
    199       3.8947      2.00000
    200       5.5719      0.00000
    201       7.1886      0.00000
```

Its gap is 5.5719 − 3.9980 = 1.574 eV, and its least direct gap among these few points 1.677 eV. The hybrid then took these settings and cycles.

```
ENCUT = 500
NBANDS = 216
GGA = PE
LHFCALC = True
HFSCREEN = 0.20787
PRECFOCK = Fast
```

```
       N       E                     dE             d eps       ncg     rms          rms(c)
DAV:   1    -0.314204303234E+03   -0.31420E+03   -0.57510E+00  6840   0.165E+01    0.422E+00
DAV:   2    -0.314293921569E+03   -0.89618E-01   -0.70627E-01  7744   0.703E+00    0.568E+00
DAV:   3    -0.314297583960E+03   -0.36624E-02   -0.99252E-02  6576   0.223E+00    0.448E+00
DAV:   4    -0.314299229616E+03   -0.16457E-02   -0.42590E-02  6024   0.143E+00    0.403E+00
DAV:   5    -0.314300717100E+03   -0.14875E-02   -0.18846E-02  5064   0.967E-01    0.308E+00
DAV:   6    -0.314301165722E+03   -0.44862E-03   -0.70682E-03  3696   0.732E-01    0.263E+00
DAV:   7    -0.314301316842E+03   -0.15112E-03   -0.36796E-03  2824   0.628E-01
   1 F= -.31430132E+03 E0= -.31430132E+03  d E =-.148385E-50
```

These are its levels at every point that was run.

```
 k-point     1 :       0.0000    0.0000    0.0000
  band No.  band energies     occupation
    198       2.7144      2.00000
    199       2.9888      2.00000
    200       5.7653      0.00000
    201       7.4432      0.00000
 k-point     2 :       0.5000    0.0000    0.0000
  band No.  band energies     occupation
    198       2.7529      2.00000
    199       2.9899      2.00000
    200       6.1000      0.00000
    201       6.7160      0.00000
 k-point     3 :       0.0000    0.5000    0.0000
  band No.  band energies     occupation
    198       2.7628      2.00000
    199       2.9415      2.00000
    200       6.8374      0.00000
    201       6.9725      0.00000
 k-point     4 :       0.5000    0.5000    0.0000
  band No.  band energies     occupation
    198       2.7733      2.00000
    199       2.9531      2.00000
    200       6.8572      0.00000
    201       6.9463      0.00000
 k-point     5 :       0.0000    0.0000    0.5000
  band No.  band energies     occupation
    198       2.8414      2.00000
    199       3.0376      2.00000
    200       6.0931      0.00000
    201       6.5323      0.00000
 k-point     6 :       0.5000    0.0000    0.5000
  band No.  band energies     occupation
    198       2.9065      2.00000
    199       3.0691      2.00000
    200       6.0234      0.00000
    201       7.1068      0.00000
 k-point     7 :       0.0000    0.5000    0.5000
  band No.  band energies     occupation
    198       2.8318      2.00000
    199       3.0786      2.00000
    200       6.8328      0.00000
    201       6.9812      0.00000
 k-point     8 :       0.5000    0.5000    0.5000
  band No.  band energies     occupation
    198       2.8362      2.00000
    199       3.0997      2.00000
    200       7.1021      0.00000
    201       7.2241      0.00000
 k-point     9 :       0.3333    0.3333    0.3333
  band No.  band energies     occupation
    198       2.8044      2.00000
    199       3.0740      2.00000
    200       6.5364      0.00000
    201       7.1019      0.00000
```

The valence top lies at (0.5, 0.5, 0.5) and the conduction bottom at Γ, so the gap is 5.7653 − 3.0997 = 2.666 eV. Among these points the least direct gap is 2.776 eV, at Γ. At the same settings the hybrid thus changes the gap by +1.092 eV. Those settings, with no rVV10, a lower cutoff and fewer points, take the gap from r²SCAN+rVV10's 1.553 to 1.574 eV, which no error bar here covers. Against the gap of the spectrum's own bands, HSE06's lies 2.6656 − 1.5528 = 1.1128 eV higher. Moving all their empty levels up by that puts their least direct gap at 1.653 + 1.113 = 2.77 eV.

Heavy atoms' orbitals make up part of the band edges, so r²SCAN was also run with spinors and spin–orbit coupling, self-consistently on a 2×2×2 mesh with the band edges' own points added. These are the edges without the coupling, and then with it, where each level holds one electron.

```
 k-point     8 :       0.5000    0.5000    0.5000
  band No.  band energies     occupation
    198       3.5007      2.00000
    199       3.7539      2.00000
    200       6.5860      0.00000
    201       6.6974      0.00000
 k-point     1 :       0.0000    0.0000    0.0000
  band No.  band energies     occupation
    198       3.3675      2.00000
    199       3.6505      2.00000
    200       5.3312      0.00000
    201       6.9477      0.00000
```

```
 k-point     8 :       0.5000    0.5000    0.5000
  band No.  band energies     occupation
    395       3.5294      1.00000
    396       3.5294      1.00000
    397       3.7714      1.00000
    398       3.7714      1.00000
    399       6.5607      0.00000
    400       6.5607      0.00000
    401       6.6871      0.00000
    402       6.6871      0.00000
 k-point     1 :       0.0000    0.0000    0.0000
  band No.  band energies     occupation
    395       3.4055      1.00000
    396       3.4055      1.00000
    397       3.6723      1.00000
    398       3.6723      1.00000
    399       5.3250      0.00000
    400       5.3250      0.00000
    401       6.8825      0.00000
    402       6.8825      0.00000
```

The gap goes from 5.3312 − 3.7539 = 1.577 eV to 5.3250 − 3.7714 = 1.554 eV, a change of -0.024 eV. Added to HSE06's gap, that gives 2.64 eV. The spectrum below leaves the coupling out.

#### Which transitions are allowed

A transition's oscillator strength along an axis is f = ΔE |r|² / (ħ²/2m), with r the dipole between its two states, read from VASP's file WAVEDER. It is added up over degenerate levels, for one spin. ħ²/2m is 3.810 eV Å². Here and below, physical constants are CODATA's. V1 is the highest filled band and C1 the lowest empty one. Here a transition counts as allowed if f reaches 0.05 along some axis, as forbidden if it stays under 0.001, and as weak in between. These are the lowest at the points of the further run, among those from at most the 11 highest filled bands to at most the 7 lowest empty ones, with r²SCAN+rVV10's own energies.

At (-0.125, 0.167, 0.167):

| ΔE (eV) | From | To | r² along x, y, z (Å²) | f along x | f along y | f along z | Kind |
| --- | --- | --- | --- | --- | --- | --- | --- |
| 1.800 | V1 (Ag d 63% and O p 34%) | C1 (O p 34%, Sb s 33% and O s 16%) | 0.0066, 0.0063, 0.0171 | 0.0031 | 0.0030 | 0.0081 | weak |
| 2.069 | V2 (Ag d 59% and O p 36%) | C1 (O p 34%, Sb s 33% and O s 16%) | 0.0292, 0.0114, 0.0402 | 0.0158 | 0.0062 | 0.0218 | weak |
| 2.397 | V3 (Ag d 54% and O p 42%) | C1 (O p 34%, Sb s 33% and O s 16%) | 0.0092, 0.0365, 0.0026 | 0.0058 | 0.0230 | 0.0016 | weak |
| 2.511 | V4 (Ag d 53% and O p 44%) | C1 (O p 34%, Sb s 33% and O s 16%) | 0.0152, 0.0207, 0.0003 | 0.0100 | 0.0137 | 0.0002 | weak |
| 2.607 | V5 (Ag d 51% and O p 46%) | C1 (O p 34%, Sb s 33% and O s 16%) | 0.0017, 0.0180, 0.0303 | 0.0011 | 0.0123 | 0.0207 | weak |
| 2.706 | V6 (O p 51%, Tl s 27% and Ag d 15%) | C1 (O p 34%, Sb s 33% and O s 16%) | 0.0000, 0.0030, 0.0077 | 0.0000 | 0.0021 | 0.0055 | weak |
| 2.822 | V7 (O p 78% and Ag d 16%) | C1 (O p 34%, Sb s 33% and O s 16%) | 0.0296, 0.1334, 0.0007 | 0.0219 | 0.0988 | 0.0006 | allowed |
| 2.859 | V8 (O p 61% and Ag d 33%) | C1 (O p 34%, Sb s 33% and O s 16%) | 0.0304, 0.1059, 0.0057 | 0.0228 | 0.0795 | 0.0043 | allowed |
| 2.939 | V9 (O p 54% and Ag d 40%) | C1 (O p 34%, Sb s 33% and O s 16%) | 0.0148, 0.0207, 0.0040 | 0.0114 | 0.0160 | 0.0031 | weak |
| 3.006 | V10 (O p 79% and Ag d 16%) | C1 (O p 34%, Sb s 33% and O s 16%) | 0.0259, 0.0018, 0.0050 | 0.0205 | 0.0014 | 0.0040 | weak |
| 3.040 | V11 (O p 82% and Ag d 11%) | C1 (O p 34%, Sb s 33% and O s 16%) | 0.0295, 0.1828, 0.0009 | 0.0236 | 0.1459 | 0.0007 | allowed |
| 3.383 | V1 (Ag d 63% and O p 34%) | C2 (O p 36%, Sb s 27%, O s 11% and Tl p 10%) | 0.0031, 0.0052, 0.0085 | 0.0028 | 0.0046 | 0.0076 | weak |

At (0.333, 0.333, 0.333):

| ΔE (eV) | From | To | r² along x, y, z (Å²) | f along x | f along y | f along z | Kind |
| --- | --- | --- | --- | --- | --- | --- | --- |
| 2.303 | V1 (Ag d 60% and O p 36%) | C1 (O p 38%, Sb s 31% and O s 14%) | 0.0315, 0.0003, 0.0300 | 0.0190 | 0.0002 | 0.0181 | weak |
| 2.562 | V2 (Ag d 57% and O p 39%) | C1 (O p 38%, Sb s 31% and O s 14%) | 0.0671, 0.0008, 0.0412 | 0.0451 | 0.0005 | 0.0277 | weak |
| 2.850 | V1 (Ag d 60% and O p 36%) | C2 (O p 43%, Sb s 34% and O s 12%) | 0.0103, 0.0025, 0.0017 | 0.0077 | 0.0018 | 0.0013 | weak |
| 3.010 | V3 (Ag d 56% and O p 40%) | C1 (O p 38%, Sb s 31% and O s 14%) | 0.0026, 0.0011, 0.0029 | 0.0021 | 0.0008 | 0.0023 | weak |
| 3.109 | V2 (Ag d 57% and O p 39%) | C2 (O p 43%, Sb s 34% and O s 12%) | 0.0274, 0.0148, 0.0007 | 0.0223 | 0.0121 | 0.0005 | weak |
| 3.112 | V4 (Ag d 51% and O p 45%) | C1 (O p 38%, Sb s 31% and O s 14%) | 0.0077, 0.0003, 0.0114 | 0.0063 | 0.0002 | 0.0094 | weak |
| 3.163 | V5 (Ag d 50% and O p 47%) | C1 (O p 38%, Sb s 31% and O s 14%) | 0.0174, 0.0050, 0.0026 | 0.0145 | 0.0041 | 0.0022 | weak |
| 3.238 | V1 (Ag d 60% and O p 36%) | C3 (O p 49% and Sb s 36%) | 0.0002, 0.0017, 0.0250 | 0.0001 | 0.0015 | 0.0212 | weak |
| 3.247 | V6 (O p 52%, Ag d 23% and Tl s 20%) | C1 (O p 38%, Sb s 31% and O s 14%) | 0.0019, 0.0055, 0.0138 | 0.0016 | 0.0046 | 0.0118 | weak |
| 3.382 | V7 (O p 63% and Ag d 27%) | C1 (O p 38%, Sb s 31% and O s 14%) | 0.0162, 0.0565, 0.0692 | 0.0144 | 0.0501 | 0.0614 | allowed |
| 3.460 | V8 (O p 72% and Ag d 20%) | C1 (O p 38%, Sb s 31% and O s 14%) | 0.0144, 0.0513, 0.0213 | 0.0130 | 0.0466 | 0.0193 | weak |
| 3.497 | V2 (Ag d 57% and O p 39%) | C3 (O p 49% and Sb s 36%) | 0.0100, 0.0004, 0.0155 | 0.0091 | 0.0004 | 0.0142 | weak |

At Γ:

| ΔE (eV) | From | To | r² along x, y, z (Å²) | f along x | f along y | f along z | Kind |
| --- | --- | --- | --- | --- | --- | --- | --- |
| 1.653 | V1 (Ag d 64% and O p 32%) | C1 (Sb s 33%, O p 31% and O s 16%) | 0.0064, 0.0000, 0.0048 | 0.0028 | 0.0000 | 0.0021 | weak |
| 1.936 | V2 (Ag d 60% and O p 35%) | C1 (Sb s 33%, O p 31% and O s 16%) | 0.0042, 0.0032, 0.0018 | 0.0022 | 0.0016 | 0.0009 | weak |
| 2.217 | V3 (Ag d 55% and O p 42%) | C1 (Sb s 33%, O p 31% and O s 16%) | 0.0151, 0.0426, 0.0108 | 0.0088 | 0.0248 | 0.0063 | weak |
| 2.362 | V4 (Ag d 53% and O p 43%) | C1 (Sb s 33%, O p 31% and O s 16%) | 0.0012, 0.0011, 0.0000 | 0.0008 | 0.0007 | 0.0000 | forbidden |
| 2.449 | V5 (O p 44%, Ag d 35% and Tl s 16%) | C1 (Sb s 33%, O p 31% and O s 16%) | 0.0023, 0.0029, 0.0102 | 0.0015 | 0.0019 | 0.0066 | weak |
| 2.493 | V6 (O p 54%, Ag d 24% and Tl s 17%) | C1 (Sb s 33%, O p 31% and O s 16%) | 0.0063, 0.0828, 0.0247 | 0.0041 | 0.0542 | 0.0162 | allowed |
| 2.622 | V7 (O p 77% and Ag d 19%) | C1 (Sb s 33%, O p 31% and O s 16%) | 0.0227, 0.2172, 0.0017 | 0.0156 | 0.1495 | 0.0011 | allowed |
| 2.666 | V8 (O p 60% and Ag d 36%) | C1 (Sb s 33%, O p 31% and O s 16%) | 0.0265, 0.1226, 0.0154 | 0.0185 | 0.0858 | 0.0108 | allowed |
| 2.777 | V9 (O p 50% and Ag d 47%) | C1 (Sb s 33%, O p 31% and O s 16%) | 0.0078, 0.0151, 0.0000 | 0.0057 | 0.0110 | 0.0000 | weak |
| 2.847 | V10 (O p 83% and Ag d 10%) | C1 (Sb s 33%, O p 31% and O s 16%) | 0.0135, 0.0044, 0.0013 | 0.0101 | 0.0033 | 0.0010 | weak |
| 2.886 | V11 (O p 86%) | C1 (Sb s 33%, O p 31% and O s 16%) | 0.0040, 0.0049, 0.0027 | 0.0030 | 0.0037 | 0.0021 | weak |
| 3.276 | V1 (Ag d 64% and O p 32%) | C2 (O p 35%, Sb s 29% and O s 12%) | 0.0018, 0.0010, 0.0174 | 0.0015 | 0.0008 | 0.0150 | weak |

The lowest transition, at Γ, goes from Ag d 64% and O p 32% to Sb s 33%, O p 31% and O s 16%. It is weak, with f = 0.003 along x. The lowest allowed one at the points listed lies 0.840 eV higher, at Γ.

#### The spectrum

These are rows of VASP's imaginary part, every 0.1 eV and then every 0.5, on the 4×3×3 mesh, from just under the gap, before any shift.

```
  frequency dependent IMAGINARY DIELECTRIC FUNCTION (independent particle, no local field effects) density-density
     E(ev)      X         Y         Z
    1.400000    0.000000    0.000000    0.000000
    1.500000    0.000001    0.000001    0.000002
    1.600000    0.000212    0.000083    0.000361
    1.700000    0.004974    0.001940    0.008268
    1.800000    0.022313    0.008591    0.033387
    1.900000    0.044648    0.016544    0.052268
    2.000000    0.102397    0.038887    0.124778
    2.100000    0.179203    0.057571    0.219122
    2.200000    0.190341    0.091170    0.181614
    2.300000    0.188212    0.091169    0.120558
    2.400000    0.073662    0.066116    0.043161
    2.500000    0.075368    0.067854    0.036096
    2.600000    0.137040    0.155125    0.095975
    2.700000    0.205190    0.321137    0.161509
    2.800000    0.362463    0.612614    0.249169
    2.900000    0.488095    0.737050    0.295449
    3.000000    0.802539    0.919054    0.430115
    3.100000    1.219841    1.104398    0.734034
    3.200000    1.362916    1.006739    1.322577
    3.300000    1.212109    0.920288    1.631662
    3.400000    1.024692    0.936140    1.378638
    3.500000    0.863620    0.955435    1.122714
    3.600000    0.963020    0.914966    1.147781
    3.700000    1.278668    1.001963    1.423955
    3.800000    1.447283    0.948429    1.639273
    3.900000    1.419089    0.977727    1.529998
    4.000000    1.454375    1.228190    1.366475
    4.100000    1.635644    1.782161    1.551534
    4.200000    1.683834    2.604329    1.771623
    4.300000    1.634283    3.113552    1.806316
    4.400000    1.473446    3.031924    1.801278
    4.500000    1.425211    2.231187    1.922306
    4.600000    1.547292    1.851864    1.972562
    4.700000    1.582066    1.843207    1.994090
    4.800000    1.726295    1.815416    1.852006
    4.900000    1.884118    1.697911    1.806646
    5.000000    1.773551    1.626024    1.914736
    5.100000    1.690597    1.652104    1.923360
    5.200000    1.617933    1.892582    2.179660
    5.300000    1.837864    2.058288    2.476620
    5.400000    2.163390    1.949133    2.484069
    5.500000    2.202288    1.991661    2.582083
    5.600000    2.027042    1.956875    2.781233
    5.700000    1.925209    1.804970    2.715364
    5.800000    1.925304    1.765947    2.507429
    5.900000    2.097787    1.775548    2.464719
    6.000000    2.238555    1.770108    2.409822
    6.100000    2.240439    1.935822    2.427565
    6.200000    2.287456    2.143791    2.488613
    6.300000    2.361763    2.458645    2.355190
    6.400000    2.467108    3.035663    2.342990
    6.500000    2.654067    3.813122    2.420466
    6.600000    2.938768    4.542128    2.417276
    6.700000    3.166495    5.260328    2.417241
    6.800000    3.217178    4.305373    2.465921
    6.900000    3.255542    3.296685    2.500339
    7.000000    3.390549    3.474577    2.601714
    7.100000    3.379008    4.267793    2.775312
    7.200000    3.229143    4.864268    2.943075
    7.300000    3.118118    4.218892    3.041231
    7.400000    3.099672    3.645955    2.934610
    7.500000    3.011846    3.560261    2.898886
    7.600000    2.935929    3.717721    2.899799
    7.700000    2.896623    4.109338    2.848744
    7.800000    2.864122    4.788927    2.828378
    7.900000    2.919408    5.179788    2.921664
    8.000000    3.117246    5.123742    3.063674
    8.100000    3.249749    4.751633    3.367588
    8.200000    3.245997    4.496503    3.474738
    8.300000    3.085355    4.365797    3.361584
    8.400000    2.848702    3.970876    3.280342
    8.500000    2.876831    3.792556    3.176776
    8.600000    2.972516    3.705675    3.121070
    8.700000    2.984341    3.530088    3.219984
    8.800000    3.088595    3.523945    3.312186
    8.900000    3.072946    3.589224    3.221635
    9.000000    3.197508    3.779626    3.291366
    9.100000    3.327655    3.783760    3.456528
    9.200000    3.172180    3.617241    3.369072
    9.300000    3.040985    3.473766    3.138947
    9.400000    3.210160    3.585489    3.212483
    9.500000    3.253945    4.021100    3.211856
    9.600000    3.247316    4.439372    3.033654
    9.700000    3.222126    4.344061    3.011151
    9.800000    3.160639    3.724663    3.114327
    9.900000    3.241784    3.703556    3.186754
   10.000000    3.288304    3.809855    3.254119
   10.100000    3.409469    3.720829    3.372115
   10.200000    3.512601    3.581553    3.535858
   10.300000    3.585922    3.365971    3.608109
   10.400000    3.718076    3.350074    3.604478
   10.500000    3.636326    3.265553    3.585584
   10.600000    3.690842    3.168097    3.550459
   10.700000    3.584190    3.121335    3.512992
   10.800000    3.361269    2.980726    3.359497
   10.900000    3.051776    2.789097    3.141678
   11.000000    2.938471    2.782453    2.975795
   11.100000    2.901781    2.648038    2.852739
   11.200000    2.839553    2.487503    2.845570
   11.300000    2.801872    2.352974    2.830318
   11.400000    2.791295    2.270124    2.833460
   11.500000    2.723466    2.173282    2.687835
   11.600000    2.661283    2.159298    2.605744
   12.000000    2.415854    2.147939    2.314140
   12.500000    2.287663    2.075347    2.054438
   13.000000    2.208223    2.252510    2.031569
   13.500000    2.165402    2.210344    1.991766
   14.000000    1.900308    1.922958    1.824657
   14.500000    1.885574    1.748109    1.763234
   15.000000    1.832104    1.802372    1.752622
   15.500000    2.050382    1.954714    1.991381
   16.000000    2.134634    2.051333    2.174702
   16.500000    2.034891    1.932629    2.094892
   17.000000    1.936213    2.045919    2.026071
   17.500000    1.865443    1.927341    1.972658
   18.000000    1.840589    1.828181    1.919744
   18.500000    1.798005    1.608656    1.799001
   19.000000    1.677195    1.533523    1.658322
   19.500000    1.567890    1.504483    1.534744
   20.000000    1.608753    1.452931    1.451271
   20.500000    1.554967    1.330343    1.436774
   21.000000    1.356660    1.192224    1.438043
   21.500000    1.008854    0.965040    1.126313
   22.000000    0.883782    0.866769    0.971795
   22.500000    0.778565    0.833772    0.819626
   23.000000    0.714235    0.681059    0.769576
   23.500000    0.679949    0.652302    0.704272
```

Every transition under 30 eV was moved up by the 1.113 eV that brings the gap to HSE06's, with its dipole kept, and ε₁ was found again. That takes the mean static permittivity from 4.00 to 3.62, with principal values from 3.50 to 3.80.

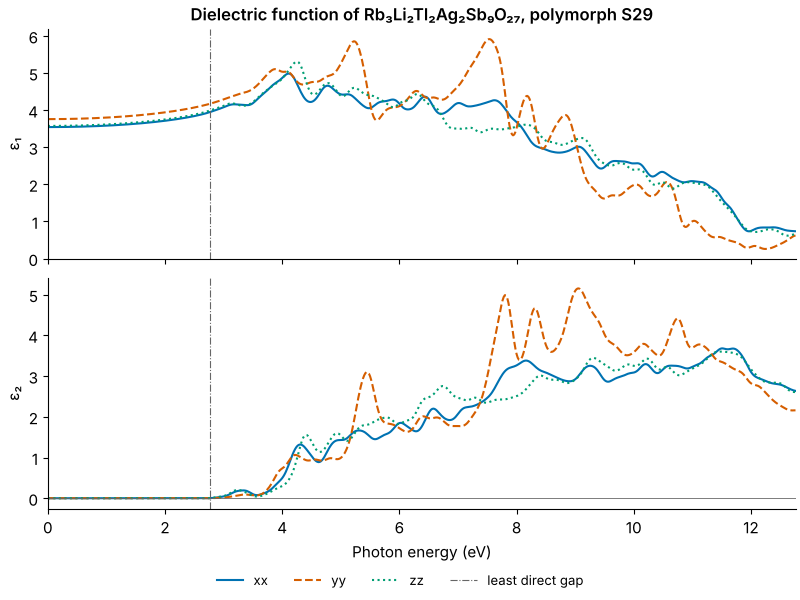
The real (top) and imaginary (bottom) diagonal parts of the dielectric tensor from independent transitions in r²SCAN+rVV10, moved up by 1.11 eV to HSE06's gap, smoothed by 0.05 eV.

The table gives the tensor that results, in the axes above, each value as a mean over 0.02 eV. The complex index is n + ik = √ε, the absorption coefficient is α = 4πk/λ, and the reflectance face on is |(√ε − 1)/(√ε + 1)|². In the table n, k and α are those of the mean of the tensor's diagonal, and R is the mean over its three principal polarisations.

| Energy (eV) | ε₁ xx | ε₁ yy | ε₁ zz | ε₁ xy | ε₁ xz | ε₁ yz | ε₂ xx | ε₂ yy | ε₂ zz | ε₂ xy | ε₂ xz | ε₂ yz | n | k | α (1/µm) | R (%) |
| --- | --- | --- | --- | --- | --- | --- | --- | --- | --- | --- | --- | --- | --- | --- | --- | --- |
| 0.0 | 3.54 | 3.76 | 3.57 | 0.10 | -0.02 | -0.01 | 0.00 | 0.00 | 0.00 | 0.00 | 0.00 | 0.00 | 1.904 | 0.000 | 0.00 | 9.7 |
| 0.5 | 3.55 | 3.77 | 3.58 | 0.10 | -0.02 | -0.01 | 0.00 | 0.00 | 0.00 | 0.00 | 0.00 | 0.00 | 1.906 | 0.000 | 0.00 | 9.7 |
| 1.0 | 3.58 | 3.80 | 3.61 | 0.10 | -0.02 | -0.01 | 0.00 | 0.00 | 0.00 | 0.00 | 0.00 | 0.00 | 1.914 | 0.000 | 0.00 | 9.8 |
| 1.5 | 3.63 | 3.85 | 3.67 | 0.10 | -0.02 | -0.01 | 0.00 | 0.00 | 0.00 | 0.00 | 0.00 | 0.00 | 1.928 | 0.000 | 0.00 | 10.0 |
| 1.8 | 3.68 | 3.90 | 3.71 | 0.11 | -0.02 | -0.01 | 0.00 | 0.00 | 0.00 | 0.00 | 0.00 | 0.00 | 1.940 | 0.000 | 0.00 | 10.2 |
| 1.9 | 3.69 | 3.92 | 3.73 | 0.11 | -0.02 | -0.01 | 0.00 | 0.00 | 0.00 | 0.00 | 0.00 | 0.00 | 1.944 | 0.000 | 0.00 | 10.3 |
| 2.0 | 3.71 | 3.94 | 3.75 | 0.11 | -0.02 | -0.01 | 0.00 | 0.00 | 0.00 | 0.00 | 0.00 | 0.00 | 1.949 | 0.000 | 0.00 | 10.4 |
| 2.1 | 3.73 | 3.96 | 3.77 | 0.11 | -0.02 | -0.01 | 0.00 | 0.00 | 0.00 | 0.00 | 0.00 | 0.00 | 1.955 | 0.000 | 0.00 | 10.4 |
| 2.2 | 3.76 | 3.98 | 3.79 | 0.11 | -0.02 | -0.01 | 0.00 | 0.00 | 0.00 | 0.00 | 0.00 | 0.00 | 1.961 | 0.000 | 0.00 | 10.5 |
| 2.3 | 3.78 | 4.01 | 3.82 | 0.11 | -0.02 | -0.01 | 0.00 | 0.00 | 0.00 | 0.00 | 0.00 | 0.00 | 1.967 | 0.000 | 0.00 | 10.6 |
| 2.4 | 3.81 | 4.04 | 3.85 | 0.11 | -0.02 | -0.01 | 0.00 | 0.00 | 0.00 | 0.00 | 0.00 | 0.00 | 1.974 | 0.000 | 0.00 | 10.7 |
| 2.5 | 3.84 | 4.07 | 3.88 | 0.11 | -0.02 | -0.01 | 0.00 | 0.00 | 0.00 | 0.00 | 0.00 | 0.00 | 1.982 | 0.000 | 0.00 | 10.8 |
| 2.6 | 3.87 | 4.10 | 3.91 | 0.11 | -0.02 | -0.01 | 0.00 | 0.00 | 0.00 | 0.00 | 0.00 | 0.00 | 1.991 | 0.000 | 0.00 | 11.0 |
| 2.7 | 3.91 | 4.14 | 3.95 | 0.11 | -0.02 | -0.01 | 0.00 | 0.00 | 0.00 | 0.00 | 0.00 | 0.00 | 2.001 | 0.000 | 0.00 | 11.1 |
| 2.8 | 3.96 | 4.19 | 4.01 | 0.11 | -0.01 | -0.02 | 0.00 | 0.00 | 0.01 | 0.00 | 0.00 | 0.00 | 2.013 | 0.001 | 0.03 | 11.3 |
| 2.9 | 4.02 | 4.23 | 4.06 | 0.11 | 0.00 | -0.01 | 0.02 | 0.01 | 0.03 | 0.00 | 0.00 | 0.00 | 2.026 | 0.005 | 0.15 | 11.5 |
| 3.0 | 4.07 | 4.29 | 4.11 | 0.10 | 0.00 | -0.02 | 0.04 | 0.02 | 0.05 | 0.00 | 0.02 | 0.00 | 2.039 | 0.009 | 0.26 | 11.7 |
| 3.1 | 4.14 | 4.35 | 4.19 | 0.11 | 0.00 | -0.02 | 0.09 | 0.03 | 0.11 | -0.02 | 0.03 | -0.01 | 2.056 | 0.019 | 0.59 | 11.9 |
| 3.2 | 4.16 | 4.40 | 4.17 | 0.12 | -0.01 | -0.02 | 0.17 | 0.05 | 0.21 | -0.03 | 0.09 | -0.02 | 2.060 | 0.035 | 1.15 | 12.0 |
| 3.3 | 4.15 | 4.46 | 4.11 | 0.14 | -0.10 | 0.00 | 0.19 | 0.09 | 0.19 | -0.05 | 0.07 | -0.02 | 2.059 | 0.038 | 1.27 | 12.0 |
| 3.4 | 4.13 | 4.49 | 4.12 | 0.19 | -0.09 | 0.00 | 0.19 | 0.09 | 0.13 | -0.01 | -0.01 | 0.00 | 2.060 | 0.034 | 1.15 | 12.0 |
| 3.5 | 4.17 | 4.57 | 4.21 | 0.17 | -0.07 | -0.01 | 0.09 | 0.07 | 0.05 | 0.02 | 0.00 | 0.01 | 2.077 | 0.017 | 0.59 | 12.2 |
| 3.6 | 4.34 | 4.70 | 4.36 | 0.16 | -0.09 | -0.03 | 0.07 | 0.07 | 0.03 | 0.01 | -0.01 | 0.01 | 2.113 | 0.014 | 0.50 | 12.8 |
| 3.7 | 4.47 | 4.89 | 4.49 | 0.19 | -0.09 | -0.03 | 0.13 | 0.14 | 0.09 | 0.02 | -0.05 | -0.01 | 2.149 | 0.027 | 1.02 | 13.3 |
| 3.8 | 4.62 | 5.06 | 4.61 | 0.20 | -0.07 | -0.01 | 0.19 | 0.30 | 0.15 | 0.05 | -0.07 | -0.03 | 2.183 | 0.049 | 1.89 | 13.8 |
| 3.9 | 4.75 | 5.13 | 4.72 | 0.20 | -0.04 | 0.01 | 0.35 | 0.59 | 0.24 | 0.13 | -0.08 | 0.00 | 2.208 | 0.089 | 3.52 | 14.2 |
| 4.0 | 4.86 | 5.00 | 4.84 | 0.08 | -0.03 | -0.04 | 0.47 | 0.73 | 0.29 | 0.20 | -0.08 | 0.05 | 2.216 | 0.112 | 4.56 | 14.4 |
| 4.1 | 5.02 | 5.08 | 5.05 | -0.05 | -0.01 | -0.11 | 0.76 | 0.87 | 0.41 | 0.16 | -0.11 | -0.03 | 2.252 | 0.151 | 6.30 | 15.0 |
| 4.2 | 4.90 | 4.86 | 5.28 | -0.17 | 0.01 | -0.02 | 1.18 | 1.10 | 0.69 | -0.01 | -0.12 | -0.10 | 2.250 | 0.219 | 9.34 | 15.2 |
| 4.3 | 4.54 | 4.69 | 5.33 | -0.05 | 0.09 | 0.04 | 1.36 | 1.02 | 1.26 | -0.26 | -0.17 | -0.02 | 2.220 | 0.273 | 11.90 | 15.0 |
| 4.4 | 4.26 | 4.69 | 4.78 | 0.22 | 0.22 | 0.01 | 1.24 | 0.93 | 1.64 | -0.24 | -0.11 | 0.06 | 2.159 | 0.293 | 13.08 | 14.3 |
| 4.5 | 4.20 | 4.77 | 4.39 | 0.27 | 0.26 | -0.14 | 1.03 | 0.93 | 1.39 | -0.06 | 0.03 | 0.06 | 2.127 | 0.263 | 11.99 | 13.6 |
| 4.6 | 4.33 | 4.75 | 4.45 | 0.16 | 0.22 | -0.15 | 0.86 | 0.96 | 1.13 | 0.02 | 0.15 | -0.08 | 2.136 | 0.230 | 10.73 | 13.6 |
| 4.7 | 4.62 | 4.85 | 4.68 | 0.08 | 0.16 | -0.11 | 0.94 | 0.90 | 1.15 | -0.09 | 0.25 | -0.13 | 2.184 | 0.229 | 10.89 | 14.3 |
| 4.8 | 4.68 | 4.93 | 4.75 | 0.16 | 0.01 | -0.03 | 1.25 | 1.00 | 1.39 | -0.22 | 0.31 | -0.20 | 2.205 | 0.275 | 13.37 | 14.8 |
| 4.9 | 4.52 | 4.98 | 4.59 | 0.34 | -0.11 | 0.07 | 1.42 | 0.96 | 1.61 | -0.23 | 0.23 | -0.14 | 2.189 | 0.304 | 15.10 | 14.8 |
| 5.0 | 4.41 | 5.24 | 4.35 | 0.44 | -0.12 | 0.04 | 1.43 | 0.96 | 1.56 | -0.13 | 0.13 | -0.05 | 2.181 | 0.303 | 15.33 | 14.6 |
| 5.1 | 4.43 | 5.57 | 4.42 | 0.49 | -0.08 | -0.01 | 1.45 | 1.18 | 1.37 | -0.07 | 0.10 | -0.10 | 2.214 | 0.300 | 15.53 | 15.0 |
| 5.2 | 4.39 | 5.89 | 4.62 | 0.65 | -0.06 | 0.06 | 1.62 | 1.66 | 1.50 | 0.02 | 0.13 | -0.13 | 2.257 | 0.353 | 18.62 | 15.8 |
| 5.3 | 4.23 | 5.77 | 4.57 | 0.73 | -0.09 | 0.10 | 1.67 | 2.52 | 1.74 | 0.37 | 0.19 | -0.05 | 2.247 | 0.440 | 23.62 | 16.1 |
| 5.4 | 4.09 | 5.11 | 4.43 | 0.45 | -0.21 | 0.05 | 1.64 | 3.08 | 1.80 | 0.73 | 0.14 | -0.04 | 2.188 | 0.497 | 27.20 | 15.8 |
| 5.5 | 4.03 | 4.11 | 4.40 | -0.07 | -0.15 | 0.05 | 1.50 | 3.10 | 1.81 | 0.71 | 0.01 | 0.01 | 2.106 | 0.508 | 28.31 | 15.3 |
| 5.6 | 4.16 | 3.64 | 4.36 | -0.22 | -0.07 | -0.06 | 1.43 | 2.33 | 1.91 | 0.34 | 0.10 | -0.02 | 2.065 | 0.458 | 26.00 | 14.2 |
| 5.7 | 4.24 | 3.86 | 4.26 | -0.16 | -0.18 | -0.03 | 1.54 | 1.88 | 1.96 | 0.16 | 0.14 | -0.16 | 2.076 | 0.432 | 24.94 | 14.0 |
| 5.8 | 4.24 | 4.05 | 4.16 | -0.09 | -0.21 | 0.12 | 1.58 | 1.83 | 2.00 | 0.06 | 0.06 | -0.18 | 2.083 | 0.433 | 25.47 | 14.1 |
| 5.9 | 4.31 | 4.07 | 4.04 | -0.03 | -0.18 | 0.15 | 1.70 | 1.81 | 1.88 | 0.03 | 0.01 | -0.04 | 2.081 | 0.432 | 25.85 | 14.0 |
| 6.0 | 4.18 | 4.09 | 4.19 | 0.01 | -0.14 | 0.08 | 1.88 | 1.72 | 1.80 | 0.00 | 0.06 | -0.03 | 2.084 | 0.432 | 26.27 | 14.0 |
| 6.1 | 4.01 | 4.21 | 4.25 | 0.06 | -0.21 | 0.08 | 1.80 | 1.63 | 1.91 | 0.01 | 0.08 | -0.03 | 2.083 | 0.427 | 26.39 | 14.0 |
| 6.2 | 4.02 | 4.42 | 4.31 | 0.08 | -0.23 | 0.06 | 1.70 | 1.64 | 1.91 | 0.02 | 0.05 | -0.06 | 2.104 | 0.416 | 26.15 | 14.2 |
| 6.3 | 4.17 | 4.56 | 4.48 | 0.10 | -0.26 | 0.13 | 1.61 | 1.88 | 2.14 | 0.07 | 0.03 | -0.07 | 2.143 | 0.438 | 27.96 | 14.9 |
| 6.4 | 4.38 | 4.38 | 4.32 | -0.01 | -0.29 | 0.13 | 1.79 | 2.05 | 2.44 | 0.08 | -0.01 | -0.02 | 2.143 | 0.488 | 31.67 | 15.3 |
| 6.5 | 4.34 | 4.31 | 4.14 | -0.02 | -0.33 | 0.14 | 2.12 | 1.95 | 2.47 | -0.06 | -0.07 | -0.01 | 2.128 | 0.512 | 33.75 | 15.3 |
| 6.6 | 4.01 | 4.36 | 4.11 | 0.08 | -0.28 | 0.12 | 2.23 | 1.98 | 2.57 | -0.07 | -0.17 | 0.04 | 2.109 | 0.536 | 35.86 | 15.3 |
| 6.7 | 3.87 | 4.27 | 3.94 | 0.02 | -0.21 | 0.07 | 2.05 | 1.97 | 2.76 | -0.04 | -0.19 | 0.01 | 2.079 | 0.544 | 36.92 | 15.0 |
| 6.8 | 3.94 | 4.30 | 3.61 | 0.01 | -0.13 | 0.10 | 1.93 | 1.82 | 2.74 | -0.18 | -0.17 | -0.02 | 2.056 | 0.526 | 36.23 | 14.6 |
| 6.9 | 4.08 | 4.49 | 3.49 | 0.12 | -0.10 | 0.13 | 1.91 | 1.76 | 2.53 | -0.27 | -0.09 | -0.01 | 2.066 | 0.501 | 35.01 | 14.6 |
| 7.0 | 4.22 | 4.63 | 3.51 | 0.24 | -0.20 | 0.15 | 2.07 | 1.78 | 2.47 | -0.33 | 0.02 | 0.00 | 2.091 | 0.503 | 35.70 | 15.0 |
| 7.1 | 4.13 | 4.85 | 3.48 | 0.41 | -0.37 | 0.19 | 2.24 | 1.77 | 2.41 | -0.31 | -0.09 | 0.03 | 2.101 | 0.509 | 36.63 | 15.2 |
| 7.2 | 4.09 | 5.14 | 3.55 | 0.49 | -0.37 | 0.19 | 2.24 | 1.91 | 2.41 | -0.23 | -0.26 | 0.09 | 2.127 | 0.514 | 37.50 | 15.5 |
| 7.3 | 4.12 | 5.35 | 3.46 | 0.59 | -0.25 | 0.18 | 2.28 | 2.12 | 2.50 | -0.22 | -0.37 | 0.15 | 2.145 | 0.536 | 39.67 | 15.9 |
| 7.4 | 4.16 | 5.67 | 3.38 | 0.76 | -0.14 | 0.12 | 2.35 | 2.40 | 2.37 | -0.12 | -0.33 | 0.21 | 2.169 | 0.547 | 41.06 | 16.2 |
| 7.5 | 4.21 | 5.93 | 3.48 | 0.90 | -0.17 | 0.03 | 2.46 | 2.96 | 2.33 | 0.08 | -0.32 | 0.22 | 2.209 | 0.585 | 44.45 | 16.8 |
| 7.6 | 4.28 | 5.87 | 3.51 | 0.92 | -0.11 | -0.02 | 2.62 | 3.74 | 2.41 | 0.39 | -0.40 | 0.13 | 2.232 | 0.655 | 50.44 | 17.6 |
| 7.7 | 4.24 | 5.54 | 3.47 | 0.80 | 0.00 | 0.01 | 2.91 | 4.42 | 2.43 | 0.65 | -0.34 | 0.12 | 2.225 | 0.731 | 57.04 | 18.2 |
| 7.8 | 4.05 | 4.54 | 3.49 | 0.43 | -0.05 | 0.03 | 3.14 | 5.18 | 2.42 | 0.93 | -0.23 | 0.09 | 2.169 | 0.825 | 65.20 | 18.7 |
| 7.9 | 3.81 | 3.24 | 3.52 | -0.05 | -0.19 | 0.08 | 3.22 | 4.52 | 2.46 | 0.64 | -0.26 | 0.13 | 2.052 | 0.829 | 66.34 | 18.0 |
| 8.0 | 3.68 | 3.44 | 3.55 | 0.09 | -0.26 | 0.04 | 3.25 | 3.39 | 2.50 | 0.21 | -0.45 | 0.20 | 2.030 | 0.751 | 60.86 | 16.6 |
| 8.1 | 3.52 | 4.23 | 3.60 | 0.37 | -0.12 | 0.01 | 3.36 | 3.41 | 2.58 | 0.20 | -0.65 | 0.18 | 2.084 | 0.748 | 61.41 | 17.2 |
| 8.2 | 3.24 | 4.49 | 3.62 | 0.58 | 0.08 | 0.01 | 3.39 | 4.11 | 2.74 | 0.43 | -0.68 | 0.21 | 2.107 | 0.810 | 67.33 | 18.2 |
| 8.3 | 3.05 | 3.79 | 3.54 | 0.31 | 0.15 | -0.03 | 3.26 | 4.82 | 2.91 | 0.77 | -0.67 | 0.26 | 2.061 | 0.888 | 74.73 | 18.7 |
| 8.4 | 2.98 | 2.91 | 3.33 | -0.02 | 0.28 | -0.09 | 3.13 | 4.35 | 3.04 | 0.53 | -0.80 | 0.29 | 1.967 | 0.891 | 75.90 | 18.2 |
| 8.5 | 2.93 | 3.01 | 3.15 | 0.13 | 0.66 | -0.22 | 3.09 | 3.70 | 2.95 | 0.27 | -0.80 | 0.31 | 1.933 | 0.840 | 72.38 | 17.5 |
| 8.6 | 2.88 | 3.38 | 3.15 | 0.37 | 0.91 | -0.32 | 3.02 | 3.56 | 2.90 | 0.31 | -0.48 | 0.19 | 1.948 | 0.811 | 70.67 | 17.3 |
| 8.7 | 2.85 | 3.67 | 3.09 | 0.46 | 0.90 | -0.31 | 2.96 | 3.72 | 2.92 | 0.49 | -0.18 | 0.13 | 1.965 | 0.813 | 71.71 | 17.3 |
| 8.8 | 2.86 | 3.88 | 3.05 | 0.47 | 0.87 | -0.40 | 2.89 | 4.04 | 2.85 | 0.67 | 0.00 | 0.08 | 1.985 | 0.821 | 73.22 | 17.3 |
| 8.9 | 2.90 | 3.82 | 3.13 | 0.37 | 0.80 | -0.43 | 2.86 | 4.70 | 2.82 | 0.91 | 0.18 | -0.08 | 2.007 | 0.862 | 77.75 | 17.7 |
| 9.0 | 3.00 | 3.23 | 3.21 | 0.14 | 0.71 | -0.36 | 2.90 | 5.14 | 2.91 | 1.04 | 0.28 | -0.22 | 1.995 | 0.915 | 83.47 | 18.3 |
| 9.1 | 3.02 | 2.52 | 3.26 | -0.17 | 0.64 | -0.21 | 3.09 | 5.16 | 3.04 | 1.07 | 0.48 | -0.30 | 1.963 | 0.958 | 88.39 | 19.0 |
| 9.2 | 2.85 | 2.07 | 3.20 | -0.41 | 0.34 | -0.08 | 3.25 | 4.82 | 3.33 | 0.83 | 0.54 | -0.23 | 1.920 | 0.990 | 92.32 | 19.4 |
| 9.3 | 2.62 | 1.90 | 2.89 | -0.35 | 0.27 | -0.10 | 3.26 | 4.53 | 3.47 | 0.65 | 0.39 | -0.16 | 1.866 | 1.006 | 94.79 | 19.3 |
| 9.4 | 2.41 | 1.71 | 2.65 | -0.41 | 0.28 | -0.12 | 3.12 | 4.37 | 3.39 | 0.68 | 0.43 | -0.20 | 1.807 | 1.004 | 95.62 | 18.8 |
| 9.5 | 2.44 | 1.58 | 2.56 | -0.53 | 0.20 | -0.06 | 2.87 | 4.00 | 3.28 | 0.49 | 0.47 | -0.24 | 1.765 | 0.959 | 92.30 | 17.9 |
| 9.6 | 2.61 | 1.71 | 2.48 | -0.41 | 0.08 | -0.02 | 2.86 | 3.82 | 3.19 | 0.35 | 0.46 | -0.21 | 1.770 | 0.929 | 90.40 | 17.4 |
| 9.7 | 2.63 | 1.69 | 2.55 | -0.38 | 0.02 | -0.01 | 2.96 | 3.75 | 3.11 | 0.35 | 0.36 | -0.24 | 1.773 | 0.923 | 90.75 | 17.3 |
| 9.8 | 2.62 | 1.72 | 2.59 | -0.35 | 0.09 | 0.07 | 2.99 | 3.55 | 3.21 | 0.27 | 0.31 | -0.20 | 1.774 | 0.915 | 90.91 | 17.2 |
| 9.9 | 2.60 | 1.89 | 2.47 | -0.27 | 0.10 | 0.06 | 3.07 | 3.50 | 3.31 | 0.27 | 0.39 | -0.14 | 1.781 | 0.924 | 92.72 | 17.2 |
| 10.0 | 2.55 | 1.99 | 2.37 | -0.25 | 0.07 | 0.03 | 3.07 | 3.57 | 3.23 | 0.29 | 0.41 | -0.15 | 1.778 | 0.926 | 93.85 | 17.2 |
| 10.1 | 2.59 | 1.99 | 2.42 | -0.24 | 0.05 | 0.03 | 3.18 | 3.75 | 3.28 | 0.32 | 0.47 | -0.16 | 1.797 | 0.946 | 96.88 | 17.6 |
| 10.2 | 2.39 | 1.74 | 2.29 | -0.29 | -0.05 | 0.05 | 3.33 | 3.81 | 3.45 | 0.33 | 0.54 | -0.21 | 1.771 | 0.997 | 103.11 | 18.5 |
| 10.3 | 2.18 | 1.67 | 2.00 | -0.32 | -0.18 | 0.14 | 3.19 | 3.63 | 3.38 | 0.30 | 0.55 | -0.20 | 1.713 | 0.993 | 103.65 | 18.1 |
| 10.4 | 2.27 | 1.73 | 1.98 | -0.31 | -0.28 | 0.13 | 3.03 | 3.49 | 3.15 | 0.22 | 0.45 | -0.10 | 1.700 | 0.948 | 99.95 | 17.2 |
| 10.5 | 2.37 | 2.02 | 2.09 | -0.18 | -0.28 | 0.07 | 3.18 | 3.54 | 3.19 | 0.20 | 0.48 | -0.17 | 1.747 | 0.945 | 100.55 | 17.3 |
| 10.6 | 2.22 | 2.09 | 1.92 | -0.11 | -0.50 | 0.19 | 3.26 | 3.97 | 3.25 | 0.36 | 0.44 | -0.21 | 1.752 | 0.997 | 107.08 | 18.5 |
| 10.7 | 2.14 | 1.76 | 1.87 | -0.20 | -0.53 | 0.23 | 3.25 | 4.40 | 3.05 | 0.53 | 0.21 | -0.11 | 1.729 | 1.032 | 111.89 | 19.0 |
| 10.8 | 2.06 | 1.02 | 2.01 | -0.49 | -0.42 | 0.24 | 3.24 | 4.42 | 3.01 | 0.59 | 0.14 | -0.07 | 1.679 | 1.058 | 115.84 | 19.5 |
| 10.9 | 2.05 | 0.79 | 2.06 | -0.63 | -0.41 | 0.20 | 3.17 | 3.78 | 3.10 | 0.32 | 0.18 | -0.03 | 1.638 | 1.023 | 113.04 | 19.1 |
| 11.0 | 2.10 | 1.05 | 2.05 | -0.52 | -0.47 | 0.20 | 3.23 | 3.67 | 3.19 | 0.22 | 0.18 | -0.04 | 1.660 | 1.012 | 112.87 | 18.8 |
| 11.1 | 2.06 | 0.96 | 2.02 | -0.55 | -0.56 | 0.21 | 3.28 | 3.80 | 3.25 | 0.25 | 0.15 | -0.02 | 1.660 | 1.037 | 116.72 | 19.4 |
| 11.2 | 2.07 | 0.76 | 2.00 | -0.63 | -0.68 | 0.22 | 3.39 | 3.74 | 3.34 | 0.16 | 0.02 | -0.03 | 1.651 | 1.057 | 119.96 | 20.0 |
| 11.3 | 1.93 | 0.60 | 1.91 | -0.63 | -0.67 | 0.26 | 3.51 | 3.61 | 3.51 | 0.05 | -0.16 | -0.01 | 1.630 | 1.086 | 124.37 | 20.6 |
| 11.4 | 1.86 | 0.57 | 1.71 | -0.61 | -0.62 | 0.32 | 3.57 | 3.39 | 3.60 | -0.04 | -0.31 | 0.03 | 1.606 | 1.095 | 126.58 | 20.7 |
| 11.5 | 1.62 | 0.58 | 1.53 | -0.55 | -0.51 | 0.35 | 3.72 | 3.36 | 3.60 | -0.14 | -0.44 | 0.18 | 1.583 | 1.124 | 131.00 | 21.0 |
| 11.6 | 1.44 | 0.50 | 1.37 | -0.49 | -0.39 | 0.24 | 3.63 | 3.27 | 3.59 | -0.19 | -0.50 | 0.32 | 1.544 | 1.133 | 133.15 | 21.0 |
| 11.7 | 1.26 | 0.46 | 1.20 | -0.40 | -0.26 | 0.07 | 3.70 | 3.18 | 3.57 | -0.26 | -0.59 | 0.33 | 1.514 | 1.150 | 136.38 | 21.1 |
| 11.8 | 0.97 | 0.42 | 1.00 | -0.28 | -0.04 | -0.01 | 3.60 | 3.13 | 3.52 | -0.23 | -0.58 | 0.23 | 1.467 | 1.164 | 139.20 | 21.3 |
| 11.9 | 0.75 | 0.27 | 0.80 | -0.24 | 0.10 | -0.02 | 3.38 | 3.01 | 3.37 | -0.18 | -0.44 | 0.18 | 1.400 | 1.162 | 140.16 | 21.4 |
| 12.0 | 0.73 | 0.31 | 0.72 | -0.22 | 0.12 | -0.03 | 3.08 | 2.79 | 3.16 | -0.13 | -0.30 | 0.15 | 1.352 | 1.113 | 135.35 | 20.3 |
| 12.1 | 0.82 | 0.35 | 0.71 | -0.23 | 0.12 | -0.05 | 2.96 | 2.79 | 3.01 | -0.10 | -0.20 | 0.11 | 1.344 | 1.086 | 133.20 | 19.6 |
| 12.2 | 0.84 | 0.25 | 0.75 | -0.29 | 0.04 | -0.03 | 2.91 | 2.67 | 2.87 | -0.09 | -0.15 | 0.06 | 1.322 | 1.065 | 131.73 | 19.3 |
| 12.3 | 0.83 | 0.26 | 0.79 | -0.30 | 0.04 | 0.01 | 2.85 | 2.51 | 2.85 | -0.18 | -0.15 | 0.04 | 1.310 | 1.044 | 130.12 | 18.8 |
| 12.4 | 0.85 | 0.31 | 0.79 | -0.25 | 0.01 | 0.07 | 2.81 | 2.37 | 2.83 | -0.23 | -0.11 | 0.07 | 1.303 | 1.025 | 128.79 | 18.3 |
| 12.5 | 0.81 | 0.39 | 0.70 | -0.19 | -0.05 | 0.03 | 2.80 | 2.28 | 2.84 | -0.23 | -0.11 | 0.14 | 1.293 | 1.020 | 129.19 | 18.1 |
| 12.6 | 0.75 | 0.47 | 0.60 | -0.17 | -0.06 | -0.02 | 2.73 | 2.19 | 2.71 | -0.22 | -0.18 | 0.12 | 1.269 | 1.002 | 127.98 | 17.6 |
| 12.7 | 0.74 | 0.59 | 0.65 | -0.14 | -0.02 | -0.02 | 2.66 | 2.15 | 2.60 | -0.24 | -0.21 | 0.09 | 1.268 | 0.974 | 125.34 | 16.8 |
| 13.0 | 0.69 | 0.67 | 0.53 | 0.03 | 0.06 | -0.05 | 2.44 | 2.20 | 2.40 | -0.18 | -0.06 | 0.06 | 1.237 | 0.949 | 124.99 | 16.2 |
| 13.5 | 0.82 | 0.78 | 0.71 | 0.02 | -0.11 | 0.04 | 2.27 | 2.08 | 2.09 | -0.03 | -0.03 | 0.00 | 1.234 | 0.869 | 118.92 | 14.1 |
| 14.0 | 0.92 | 0.84 | 0.82 | 0.01 | -0.12 | 0.08 | 2.15 | 2.25 | 2.02 | 0.05 | -0.20 | 0.08 | 1.259 | 0.851 | 120.74 | 13.6 |
| 14.5 | 0.71 | 0.62 | 0.77 | -0.03 | -0.06 | 0.00 | 2.26 | 2.30 | 2.03 | 0.01 | -0.47 | 0.20 | 1.227 | 0.896 | 131.75 | 14.7 |
| 15.0 | 0.58 | 0.40 | 0.68 | -0.15 | 0.36 | -0.16 | 2.00 | 2.09 | 1.88 | 0.02 | -0.30 | 0.14 | 1.143 | 0.869 | 132.09 | 14.8 |
| 15.5 | 0.83 | 0.53 | 0.84 | -0.10 | 0.30 | -0.11 | 1.87 | 1.78 | 1.78 | -0.04 | -0.10 | 0.03 | 1.158 | 0.781 | 122.71 | 12.4 |
| 16.0 | 0.89 | 0.71 | 0.92 | -0.07 | 0.27 | -0.08 | 1.79 | 1.74 | 1.73 | 0.03 | -0.01 | -0.02 | 1.181 | 0.744 | 120.59 | 11.3 |
| 16.5 | 0.94 | 0.78 | 1.12 | -0.10 | 0.22 | -0.07 | 2.08 | 1.89 | 1.94 | -0.08 | -0.05 | 0.00 | 1.251 | 0.787 | 131.61 | 12.2 |
| 17.0 | 0.75 | 0.66 | 0.93 | -0.10 | 0.35 | -0.10 | 2.17 | 2.05 | 2.14 | 0.00 | -0.03 | 0.01 | 1.233 | 0.861 | 148.32 | 14.2 |
| 17.5 | 0.48 | 0.59 | 0.60 | 0.00 | 0.34 | -0.09 | 2.07 | 1.90 | 2.14 | -0.09 | 0.15 | -0.02 | 1.155 | 0.881 | 156.31 | 15.1 |
| 18.0 | 0.48 | 0.60 | 0.54 | 0.04 | 0.25 | -0.08 | 1.93 | 2.02 | 2.04 | -0.01 | 0.28 | -0.11 | 1.142 | 0.874 | 159.50 | 15.0 |
| 18.5 | 0.28 | 0.02 | 0.43 | -0.11 | 0.05 | -0.04 | 1.94 | 2.00 | 1.98 | 0.04 | 0.28 | -0.08 | 1.057 | 0.935 | 175.34 | 17.3 |
| 19.0 | 0.29 | 0.01 | 0.26 | -0.14 | 0.02 | -0.01 | 1.83 | 1.91 | 1.93 | 0.03 | 0.27 | -0.11 | 1.022 | 0.927 | 178.43 | 17.5 |
| 19.5 | 0.21 | -0.02 | 0.07 | -0.09 | -0.10 | -0.02 | 1.83 | 1.61 | 1.89 | -0.08 | 0.28 | -0.08 | 0.965 | 0.920 | 181.91 | 18.1 |
| 20.0 | 0.11 | -0.03 | 0.08 | -0.07 | -0.08 | 0.04 | 1.70 | 1.58 | 1.66 | -0.04 | 0.20 | -0.05 | 0.922 | 0.893 | 181.05 | 17.9 |
| 20.5 | 0.06 | 0.05 | -0.06 | -0.03 | -0.18 | 0.03 | 1.58 | 1.44 | 1.61 | -0.06 | 0.15 | -0.06 | 0.883 | 0.874 | 181.57 | 18.0 |
| 21.0 | 0.08 | -0.03 | 0.04 | -0.05 | -0.25 | 0.08 | 1.55 | 1.41 | 1.42 | -0.04 | -0.02 | -0.03 | 0.863 | 0.845 | 179.85 | 17.9 |
| 21.5 | -0.17 | -0.17 | -0.10 | 0.00 | -0.07 | 0.02 | 1.61 | 1.39 | 1.53 | -0.12 | -0.11 | 0.07 | 0.827 | 0.912 | 198.63 | 20.8 |
| 22.0 | -0.34 | -0.28 | -0.17 | 0.06 | -0.06 | -0.01 | 1.39 | 1.21 | 1.44 | -0.07 | -0.07 | 0.03 | 0.744 | 0.905 | 201.71 | 23.0 |
| 22.5 | -0.40 | -0.25 | -0.34 | 0.05 | -0.01 | -0.02 | 1.07 | 0.97 | 1.20 | -0.06 | -0.04 | 0.00 | 0.632 | 0.853 | 194.57 | 25.5 |
| 23.0 | -0.28 | -0.17 | -0.29 | 0.06 | 0.03 | -0.01 | 0.92 | 0.87 | 0.99 | -0.02 | 0.00 | -0.01 | 0.598 | 0.775 | 180.69 | 24.1 |
| 23.5 | -0.21 | -0.10 | -0.22 | 0.05 | 0.01 | 0.01 | 0.81 | 0.80 | 0.83 | 0.01 | 0.03 | -0.03 | 0.572 | 0.710 | 169.18 | 23.1 |
| 24.0 | -0.14 | -0.13 | -0.15 | 0.03 | -0.01 | 0.01 | 0.71 | 0.71 | 0.77 | 0.00 | 0.03 | -0.02 | 0.551 | 0.664 | 161.44 | 22.6 |
| 24.5 | -0.08 | -0.06 | -0.12 | 0.02 | -0.03 | 0.02 | 0.68 | 0.69 | 0.70 | 0.03 | -0.01 | 0.01 | 0.552 | 0.626 | 155.56 | 21.2 |

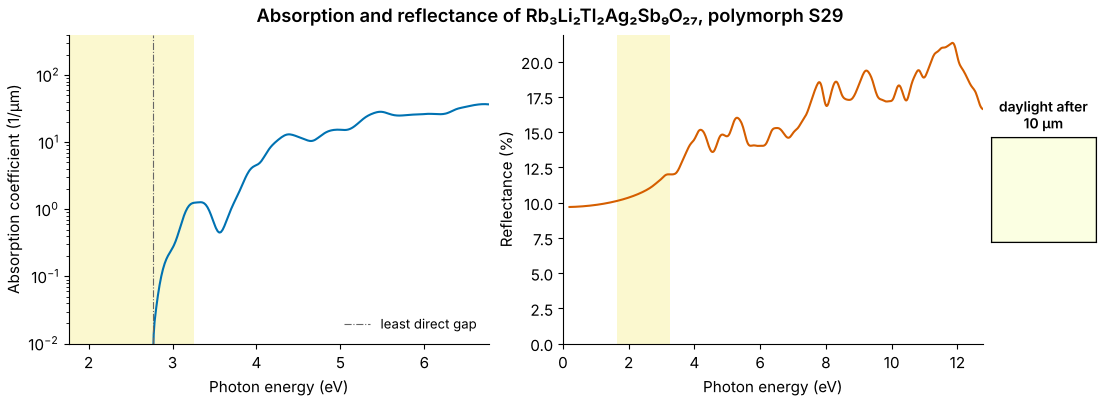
The absorption coefficient of the mean permittivity (left), and the reflectance face on as a mean over polarisations, smoothed by 0.05 eV (middle), moved up by 1.11 eV to HSE06's gap. Yellow marks the visible range. The square is the colour of daylight after 10 µm of the crystal, with no loss to reflection.

Daylight that has passed 10 µm of the crystal has the CIELAB coordinates L* 100, a* -8, b* 15, which is pale yellow-green. With no shift it has L* 11, a* 18, b* 15, which is dark red. Daylight and the eye are the CIE's standards, D65 and the observer of 1931.

These are the most prominent peaks of the mean ε₂ between bands below 13 eV, after smoothing by 0.1 eV. The shares are those of the transitions within 0.25 eV of each, by the shells on which they start and end.

| Energy (eV) | ε₂ | Largest shares |
| --- | --- | --- |
| 8.32 | 3.51 | O p → O p 25% and O p → Sb s 16% |
| 9.20 | 3.76 | O p → O p 25%, O p → Sb s 13% and O p → Sb p 11% |

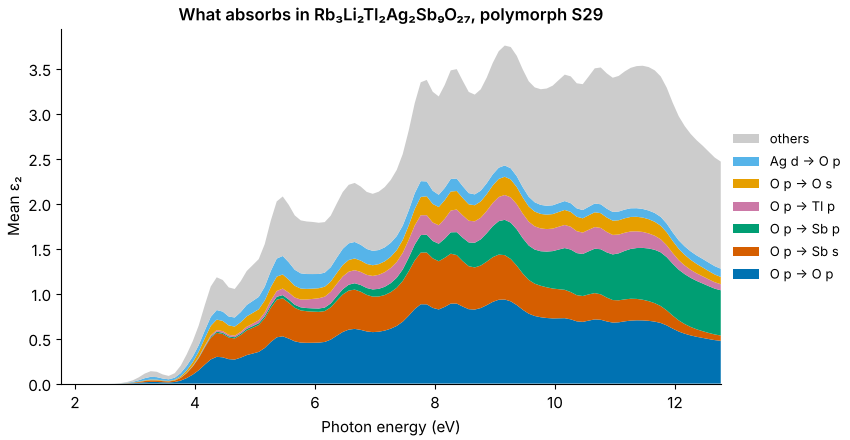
The mean ε₂, moved up by 1.11 eV to HSE06's gap, smoothed by 0.1 eV and split by the shells on which its transitions start and end. The shares are those at the coarser mesh's points, by the states' weights in the atoms' spheres.

#### Energy loss and films

A fast electron loses energy in proportion to −Im(1/ε), which peaks at a plasmon, where ε₁ passes through zero. A peak at which ε₁ stays far from zero comes from transitions between bands, and the main plasmon can lie above the range shown. Local fields, which are left out, move such peaks, and transitions above 30 eV count here only by their static part. The curve is highest near the end of its range, and isn't reliable there, since local fields can damp such a rise strongly and the calculated bands are running out.

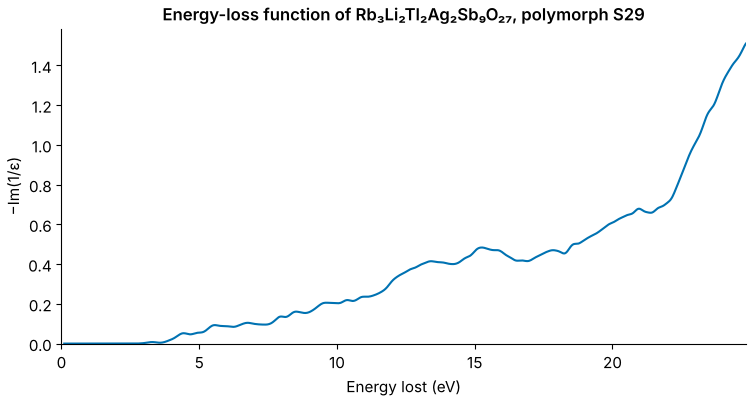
The loss function of the mean permittivity, as fast electrons would see it at small angles, moved up by 1.11 eV to HSE06's gap, smoothed by 0.1 eV.

A free-standing film of thickness d passes the share |(1 − r²) e^(iδ) / (1 − r² e^(2iδ))|² of the light, with r = (√ε − 1)/(√ε + 1) and δ = 2π √ε d/λ. The table gives it in %, for the mean permittivity.

| Wavelength (nm) | 50 nm | 200 nm | 1000 nm |
| --- | --- | --- | --- |
| 193 | 15.4 | 0.1 | 0.0 |
| 248 | 39.2 | 3.4 | 0.0 |
| 355 | 61.4 | 60.1 | 39.1 |
| 405 | 61.1 | 89.9 | 57.7 |
| 486 | 66.4 | 68.6 | 87.1 |
| 589 | 72.0 | 72.3 | 70.0 |
| 656 | 75.3 | 86.6 | 97.4 |
| 1064 | 87.7 | 77.6 | 69.6 |
| 1550 | 93.6 | 67.5 | 67.8 |
| 2500 | 97.4 | 75.8 | 67.8 |

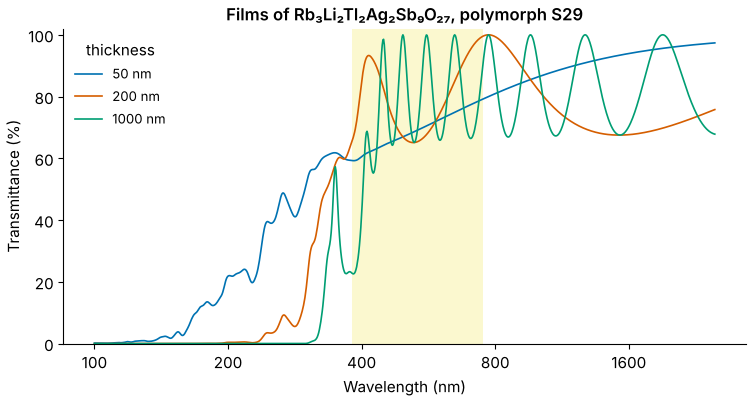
The transmittance of free-standing films of fine grains, with their interference fringes, moved up by 1.11 eV to HSE06's gap. Yellow marks the visible range.

#### Refractive index

Under the gap the principal indices are the roots of the tensor's eigenvalues, and the birefringence is the greatest less the least. The lattice's part, which lowers the index in the infrared, is left out.

| Wavelength (nm) | Least | Middle | Greatest | Mean | Birefringence |
| --- | --- | --- | --- | --- | --- |
| 486 | 1.952 | 1.973 | 2.033 | 1.986 | 0.081 |
| 589 | 1.920 | 1.942 | 2.001 | 1.955 | 0.081 |
| 656 | 1.909 | 1.931 | 1.990 | 1.943 | 0.081 |
| 1064 | 1.884 | 1.905 | 1.963 | 1.918 | 0.079 |
| 1550 | 1.877 | 1.898 | 1.955 | 1.910 | 0.079 |
| 2500 | 1.873 | 1.894 | 1.951 | 1.906 | 0.078 |
| 5000 | 1.871 | 1.892 | 1.949 | 1.904 | 0.078 |

The Abbe number is (n₅₈₉ − 1)/(n₄₈₆ − n₆₅₆) = 0.9547/0.04243 = 22. Infrared phonons and excitons, which are missing, would both lower it.

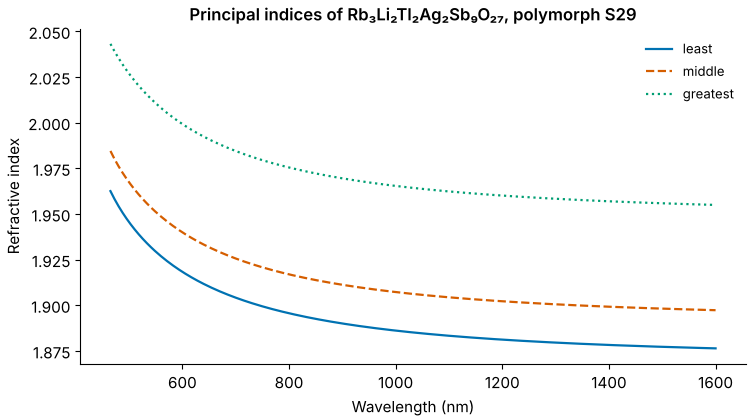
The three principal refractive indices where the crystal doesn't absorb by direct transitions, moved up by 1.11 eV to HSE06's gap. The lattice's part is left out.

Up to 2.07 eV the mean permittivity fits Sellmeier's form n² = 2.4446 + 1.1795 λ²/(λ² − 0.04978), with λ in µm, and misses by 5.6e-05 as a root mean square. From it come the group index, n − λ dn/dλ, and the dispersion of the group velocity, λ³/(2πc²) d²n/dλ². The lattice's part, which turns the dispersion negative in the infrared, is left out.

| Wavelength (nm) | Index | Group index | Dispersion (fs²/mm) |
| --- | --- | --- | --- |
| 656 | 1.944 | 2.034 | 363 |
| 1064 | 1.918 | 1.947 | 177 |
| 1550 | 1.910 | 1.924 | 113 |
| 2500 | 1.906 | 1.911 | 67 |

#### Excitons

The gap is indirect, so this is the exciton between the two band edges, and not the one that light makes directly. The band structure's run gave the edges' curvatures along x, y and z, as inverse masses in units of the free electron's: 0.084, 0.105, 0.425 for holes and 0.819, 2.415, 1.081 for electrons. Their means are 0.205 and 1.438, so the reduced mass is μ = 1/(0.205 + 1.438) = 0.609. With the electronic permittivity ε = 3.62, the hydrogen model binds an exciton by 13.606 eV × μ/ε² = 631 meV, at a radius of 0.529 Å × ε/μ = 3.2 Å. That radius is under 8 Å, the least at which the model is trusted here, so the number only says that the exciton is tightly bound.

#### As a solar absorber

A film of thickness d with a mirror behind it absorbs the share 1 − exp(−2αd) of each energy in the standard spectrum AM1.5G (ASTM G173, 1000 W/m²), which gives its short-circuit current J. Its dark current is taken as the emission of a perfect absorber with its gap of 2.6656 eV, without spin–orbit coupling, at 300 K: J₀ = 2πq (kT)³ (x² + 2x + 2) exp(−x)/(h³c²) = 4.92e-39 mA/cm², with q the electron's charge and x the gap over kT. So a weak edge lowers the current, and isn't allowed to raise the open-circuit voltage, V = kT ln(J/J₀ + 1)/q. The efficiency is the greatest power on the diode's curve, J × V × the fill factor, over the sunlight's. All the sunlight above the gap would give 4.3 mA/cm² and 9.5%, which is Shockley and Queisser's limit. Defects, reflection and transport are left out.

| Thickness (nm) | J (mA/cm²) | Share of the light above the gap (%) | V (V) | Fill factor | Efficiency (%) |
| --- | --- | --- | --- | --- | --- |
| 50 | 0.18 | 4 | 2.236 | 0.937 | 0.4 |
| 100 | 0.34 | 8 | 2.252 | 0.938 | 0.7 |
| 200 | 0.61 | 14 | 2.267 | 0.938 | 1.3 |
| 500 | 1.18 | 27 | 2.285 | 0.939 | 2.5 |
| 1000 | 1.71 | 39 | 2.294 | 0.939 | 3.7 |
| 2000 | 2.21 | 51 | 2.301 | 0.939 | 4.8 |
| 5000 | 2.74 | 63 | 2.306 | 0.939 | 5.9 |

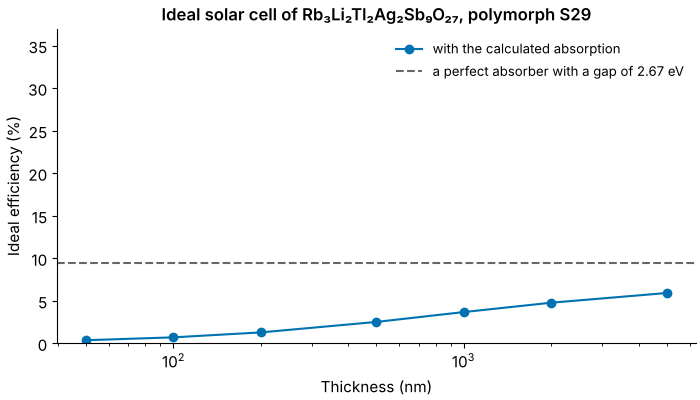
An ideal solar cell's efficiency against the film's thickness, with two passes of the light and a perfect absorber's dark current.

#### Error bars

Each value was found again from the coarser mesh's spectrum, and its error bar is the size of the change. That covers the sampling of the Brillouin zone alone. The last column has each value with r²SCAN+rVV10's own gap, and so shows how much it hangs on the functional. Neither covers excitons, local fields or the lattice's motion.

|  | Finer mesh | Coarser mesh | ± | With no shift |
| --- | --- | --- | --- | --- |
| Mean electronic permittivity after the shift | 3.624 | 3.615 | 0.009 | 4.000 |
| Least principal permittivity | 3.499 | 3.497 | 0.002 | 3.855 |
| Greatest principal permittivity | 3.797 | 3.767 | 0.030 | 4.199 |
| Mean index at 589 nm | 1.9547 | 1.9516 | 0.0031 | – |
| Birefringence at 589 nm without local fields | 0.0810 | 0.0727 | 0.0084 | – |
| Abbe number | 22.5 | 22.9 | 0.4 | – |
| Energy at which absorption first reaches 1 per µm (eV) | 3.169 | 3.246 | 0.078 | 2.644 |
| Absorption 0.5 eV above the least direct gap (1/µm) | 1.26 | 1.17 | 0.09 | 0.81 |
| Absorption 1 eV above the least direct gap (1/µm) | 1.53 | 1.58 | 0.05 | 1.06 |
| Ideal solar efficiency of a 500 nm film (%) | 2.52 | 2.35 | 0.17 | 11.18 |
| Ideal solar efficiency of a 2 µm film (%) | 4.78 | 3.96 | 0.82 | 19.24 |
| Solar limit of a perfect absorber with the same gap (%) | 9.45 | 9.45 | 0.00 | 31.38 |
| Reflectance at 589 nm (%) | 10.44 | 10.39 | 0.05 | 12.72 |

#### Limits

HSE06's gap rests on a 2×2×2 mesh alone and has no error bar, because on the other mesh the electrons didn't settle.

The least gap is 0.10 eV under the least direct one, and absorption between the two, which needs a phonon, is left out.

The shift rests on HSE06. Another hybrid can give another gap, which the error bars don't cover.

The exciton's radius is too small for the hydrogen model, so its binding is only a rough size.

Local fields differ between the axes, so they can change the birefringence by far more than its error bar here. A self-consistent response to a field includes them, and this spectrum doesn't.

Gaussians at a few k-points give the absorption just above the edge as separate bumps, and what they spill under the least direct gap is cut from ε₂ but kept in ε₁. So the onset and any thin film's efficiency are rough.

Further known sources of error: the limited number of empty bands.

## Carrier masses of Rb3Li2Tl2Ag2Sb9O27 (S29)

The bands are VASP's, in r²SCAN, with a Hubbard U where the polymorph has one.

The values are those of state S29, which stands for the polymorph.

### The bands

The cell, in Å, is the one relaxed in r²SCAN+rVV10, with 45 atoms. Tensors below are in its Cartesian frame, directions in square brackets are the nearest short multiples of its vectors, within 8°, and k-points are fractions of its reciprocal vectors.

```
    8.1221     0.0011    -0.0021
    3.3840     8.4505     0.0010
    0.2698     3.1793     9.0976
```

The density was found in r²SCAN without spin–orbit coupling, in VASP, with plane waves to 500 eV on a 4×4×3 mesh. rVV10, which serves the forces, is left out.

VASP printed these iterations, with the energy, its change and the residuals:

```
       N       E                     dE             d eps       ncg     rms          rms(c)
DAV:   1    -0.729772766299E+03   -0.72977E+03   -0.10254E+02 23340   0.183E+02    0.823E+01
DAV:   2    -0.728265098165E+03    0.15077E+01   -0.16932E+02 23820   0.110E+02    0.550E+01
DAV:   3    -0.679859196070E+03    0.48406E+02   -0.11133E+02 23175   0.869E+01    0.422E+01
DAV:   4    -0.663700005928E+03    0.16159E+02   -0.40703E+01 24570   0.453E+01    0.256E+01
DAV:   5    -0.665223868804E+03   -0.15239E+01   -0.39604E+01 23115   0.658E+01    0.231E+01
DAV:   6    -0.661389016884E+03    0.38349E+01   -0.85103E+01 24360   0.327E+01    0.469E+00
DAV:   7    -0.661834121416E+03   -0.44510E+00   -0.45159E+00 24945   0.135E+01    0.469E+00
DAV:   8    -0.661394073385E+03    0.44005E+00   -0.62367E-01 23460   0.116E+01    0.258E+00
DAV:   9    -0.661260005194E+03    0.13407E+00   -0.44201E-01 24660   0.526E+00    0.180E+00
DAV:  10    -0.661194994169E+03    0.65011E-01   -0.17554E-01 23310   0.374E+00    0.134E+00
DAV:  11    -0.661151919859E+03    0.43074E-01   -0.84772E-02 23325   0.353E+00    0.695E-01
DAV:  12    -0.661147298955E+03    0.46209E-02   -0.59430E-02 24375   0.171E+00    0.540E-01
DAV:  13    -0.661139427400E+03    0.78716E-02   -0.24383E-02 22365   0.178E+00    0.226E-01
DAV:  14    -0.661139446724E+03   -0.19323E-04   -0.26324E-02 21945   0.114E+00    0.888E-02
DAV:  15    -0.661140142420E+03   -0.69570E-03   -0.57538E-03 21915   0.598E-01    0.933E-02
DAV:  16    -0.661140021955E+03    0.12047E-03   -0.98760E-04 16095   0.435E-01    0.889E-02
DAV:  17    -0.661140030512E+03   -0.85572E-05   -0.23834E-04 11460   0.206E-01    0.402E-02
DAV:  18    -0.661139994191E+03    0.36322E-04   -0.14650E-04 10605   0.258E-01    0.143E-02
DAV:  19    -0.661139999770E+03   -0.55792E-05   -0.14089E-04 10110   0.137E-01    0.229E-02
DAV:  20    -0.661140005429E+03   -0.56594E-05   -0.66094E-05  9615   0.166E-01
   1 F= -.66114001E+03 E0= -.66114001E+03  d E =-.516246E-44
```

Transport needs the bands' slopes within a few kT of each edge, which a uniform mesh smooths over where a valley is narrow. So the levels were found on a 6×6×6 mesh, and its spacing was then halved, up to three times, wherever a band bends sharply near an edge. That gave 240 distinct k-points, 112 of them on the uniform mesh. 9 valence and 2 conduction bands come within 1.2 eV of the edges, and BoltzTraP2 fitted each by a Fourier series that reaches 101 Å in real space. The density, the levels and the fit took 13576 s on 60 CPUs (Intel Xeon).

These are the levels in eV that VASP returned at the 160 k-points that come nearest to either edge, with the nearest first. V1 is the highest valence level and C1 the lowest conduction level.

| k | V3 | V2 | V1 | C1 | C2 |
| --- | --- | --- | --- | --- | --- |
| (0.5, 0.5, 0.5) | 3.2365 | 3.7413 | 3.9926 | 6.8264 | 6.9379 |
| (0, 0, 0) | 3.3259 | 3.6081 | 3.8891 | 5.5716 | 7.1884 |
| (0.333, 0.5, 0.5) | 3.2514 | 3.7393 | 3.9872 | 6.7494 | 6.7870 |
| (0.083, 0, −0.083) | 3.3222 | 3.6165 | 3.8908 | 5.5809 | 7.1615 |
| (0.5, 0.333, 0.5) | 3.2380 | 3.7464 | 3.9819 | 6.3897 | 6.8495 |
| (0.083, 0, 0) | 3.3233 | 3.6096 | 3.8897 | 5.5828 | 7.1470 |
| (0, 0, 0.083) | 3.3251 | 3.6158 | 3.8916 | 5.5852 | 7.0706 |
| (0.333, 0.333, 0.5) | 3.2646 | 3.7369 | 3.9768 | 6.5040 | 6.5760 |
| (0.167, 0.5, 0.5) | 3.2824 | 3.7357 | 3.9765 | 6.6194 | 6.7137 |
| (0.333, −0.333, 0.5) | 3.2416 | 3.7480 | 3.9747 | 6.2813 | 7.0542 |
| (0, 0.5, 0.5) | 3.2974 | 3.7339 | 3.9711 | 6.5715 | 6.7015 |
| (0.5, 0.333, 0.333) | 3.2452 | 3.7192 | 3.9696 | 6.4126 | 6.7615 |
| (0.333, 0.333, 0.333) | 3.2615 | 3.7108 | 3.9679 | 6.2981 | 6.8344 |
| (0.5, 0.5, 0.333) | 3.2454 | 3.7242 | 3.9646 | 6.7408 | 6.8015 |
| (0.167, 0, −0.083) | 3.3147 | 3.6208 | 3.8913 | 5.5996 | 7.2087 |
| (0.167, 0.333, 0.5) | 3.2947 | 3.7289 | 3.9645 | 6.3124 | 6.7454 |
| (0.167, −0.333, 0.5) | 3.2769 | 3.7399 | 3.9623 | 6.2430 | 7.0072 |
| (0.333, −0.333, −0.333) | 3.2584 | 3.7188 | 3.9622 | 6.2683 | 7.0763 |
| (0.333, 0.5, 0.333) | 3.2485 | 3.7220 | 3.9620 | 6.6172 | 6.7587 |
| (0.167, 0.333, 0.333) | 3.2903 | 3.7020 | 3.9591 | 6.1533 | 7.0519 |
| (0.5, 0.167, 0.5) | 3.2386 | 3.7622 | 3.9590 | 5.9779 | 6.8191 |
| (0, 0.333, 0.5) | 3.3020 | 3.7302 | 3.9574 | 6.2456 | 6.8849 |
| (0.333, 0.5, −0.333) | 3.2662 | 3.7224 | 3.9573 | 6.7557 | 6.8220 |
| (0.083, 0, −0.167) | 3.3195 | 3.6367 | 3.8964 | 5.6071 | 6.9822 |
| (0.083, 0.083, 0) | 3.3207 | 3.6119 | 3.8876 | 5.6084 | 7.2153 |
| (0.333, 0.167, 0.333) | 3.2720 | 3.7119 | 3.9555 | 6.1382 | 6.3635 |
| (0.5, 0.167, 0.333) | 3.2453 | 3.7257 | 3.9554 | 6.0410 | 6.6064 |
| (0, 0.083, 0.083) | 3.3240 | 3.6162 | 3.8950 | 5.6091 | 7.1789 |
| (0.333, 0.167, 0.5) | 3.2678 | 3.7434 | 3.9549 | 6.0904 | 6.4510 |
| (0, 0.083, 0) | 3.3245 | 3.6115 | 3.8875 | 5.6102 | 7.1758 |
| (0.167, −0.333, −0.333) | 3.2901 | 3.7092 | 3.9537 | 6.1469 | 7.1719 |
| (0.167, 0, −0.167) | 3.3110 | 3.6421 | 3.8965 | 5.6110 | 7.0900 |
| (0.167, 0.5, 0.333) | 3.2759 | 3.7184 | 3.9524 | 6.5314 | 6.7881 |
| (0, 0.333, 0.333) | 3.3051 | 3.7008 | 3.9522 | 6.1073 | 7.1531 |
| (0.083, 0, 0.083) | 3.3223 | 3.6186 | 3.8939 | 5.6124 | 6.9615 |
| (0.333, −0.167, 0.5) | 3.2437 | 3.7598 | 3.9494 | 5.9391 | 6.8936 |
| (0.167, 0.5, −0.333) | 3.2916 | 3.7188 | 3.9476 | 6.6202 | 6.8061 |
| (0.167, 0, 0) | 3.3159 | 3.6142 | 3.8912 | 5.6177 | 7.0250 |
| (0.083, −0.083, −0.083) | 3.3222 | 3.6177 | 3.8946 | 5.6178 | 7.2301 |
| (0.5, 0, 0.5) | 3.2349 | 3.7742 | 3.9459 | 5.8170 | 6.8628 |
| (0.333, −0.167, −0.333) | 3.2605 | 3.7208 | 3.9456 | 5.8774 | 7.0268 |
| (0.167, 0.167, 0.333) | 3.3028 | 3.6932 | 3.9454 | 5.9231 | 6.5847 |
| (0, 0.5, 0.333) | 3.2968 | 3.7168 | 3.9452 | 6.5314 | 6.8196 |
| (0.5, 0.333, −0.333) | 3.2474 | 3.7367 | 3.9440 | 6.2897 | 7.0360 |
| (0.083, 0.083, −0.083) | 3.3197 | 3.6216 | 3.8843 | 5.6214 | 7.0985 |
| (0.083, 0.083, 0.083) | 3.3203 | 3.6178 | 3.8967 | 5.6227 | 7.0887 |
| (0.167, 0.167, 0.5) | 3.2995 | 3.7215 | 3.9413 | 6.0694 | 6.3665 |
| (0.333, −0.083, −0.417) | 3.2533 | 3.7491 | 3.9408 | 5.8046 | 6.8820 |
| (0.333, 0, 0.5) | 3.2558 | 3.7577 | 3.9404 | 5.8620 | 6.5831 |
| (0.417, 0, −0.417) | 3.2425 | 3.7616 | 3.9396 | 5.7925 | 6.8779 |
| (0.333, −0.333, 0.333) | 3.2436 | 3.7401 | 3.9390 | 6.3288 | 6.9597 |
| (0, 0, 0.167) | 3.3227 | 3.6361 | 3.8983 | 5.6256 | 6.8775 |
| (0.167, 0.083, −0.083) | 3.3113 | 3.6251 | 3.8846 | 5.6270 | 7.1956 |
| (0.167, −0.167, 0.5) | 3.2823 | 3.7371 | 3.9368 | 5.9634 | 6.6140 |
| (0.167, −0.167, −0.333) | 3.2966 | 3.7003 | 3.9363 | 5.8067 | 6.9962 |
| (0, 0.167, 0.333) | 3.3145 | 3.6872 | 3.9359 | 5.8175 | 6.7918 |
| (0.333, 0.333, −0.333) | 3.2728 | 3.7262 | 3.9359 | 6.3054 | 6.8566 |
| (0.167, 0.083, 0) | 3.3124 | 3.6155 | 3.8888 | 5.6292 | 7.1588 |
| (0.083, −0.083, −0.167) | 3.3198 | 3.6358 | 3.9045 | 5.6293 | 7.1084 |
| (0.333, 0, 0.333) | 3.2653 | 3.7302 | 3.9348 | 6.0359 | 6.2857 |
| (0.083, 0.25, 0.25) | 3.3077 | 3.6694 | 3.9348 | 5.9026 | 7.0957 |
| (0.25, −0.083, −0.417) | 3.2724 | 3.7352 | 3.9346 | 5.7999 | 6.7495 |
| (0.333, 0, −0.417) | 3.2574 | 3.7495 | 3.9345 | 5.7868 | 6.7580 |
| (0.333, −0.083, −0.333) | 3.2631 | 3.7241 | 3.9340 | 5.7668 | 6.9973 |
| (0.5, 0, 0.333) | 3.2417 | 3.7434 | 3.9338 | 5.8354 | 6.7247 |
| (0, 0.167, 0.5) | 3.3074 | 3.7177 | 3.9327 | 5.9868 | 6.4660 |
| (0, 0.25, 0.25) | 3.3122 | 3.6691 | 3.9320 | 5.8885 | 7.1927 |
| (0.25, 0.083, 0.25) | 3.2931 | 3.6793 | 3.9311 | 5.8995 | 6.4506 |
| (0.417, 0, −0.333) | 3.2489 | 3.7389 | 3.9297 | 5.7703 | 6.9142 |
| (0.167, −0.083, −0.417) | 3.2908 | 3.7201 | 3.9296 | 5.8071 | 6.6252 |
| (0.083, −0.083, 0) | 3.3227 | 3.6140 | 3.8885 | 5.6346 | 7.0791 |
| (0, 0.083, 0.167) | 3.3223 | 3.6343 | 3.9059 | 5.6350 | 7.0048 |
| (0.167, 0, 0.5) | 3.2914 | 3.7247 | 3.9286 | 5.9194 | 6.3305 |
| (0.25, 0, −0.417) | 3.2756 | 3.7332 | 3.9285 | 5.7967 | 6.6135 |
| (0.25, −0.083, −0.333) | 3.2816 | 3.7113 | 3.9285 | 5.7361 | 6.9377 |
| (0.083, −0.083, −0.417) | 3.3046 | 3.7082 | 3.9270 | 5.8215 | 6.5307 |
| (0.5, 0.167, −0.333) | 3.2457 | 3.7497 | 3.9268 | 5.9295 | 6.9755 |
| (0.167, −0.333, 0.333) | 3.2721 | 3.7335 | 3.9264 | 6.4230 | 6.7375 |
| (0.167, 0.083, 0.25) | 3.3071 | 3.6693 | 3.9262 | 5.7998 | 6.5793 |
| (0, 0.167, 0.25) | 3.3172 | 3.6622 | 3.9260 | 5.7555 | 6.9838 |
| (0, 0.083, −0.083) | 3.3232 | 3.6221 | 3.8855 | 5.6382 | 6.9983 |
| (0.167, 0, 0.333) | 3.2997 | 3.7020 | 3.9252 | 5.9449 | 6.2915 |
| (0.25, 0, −0.167) | 3.2990 | 3.6515 | 3.8984 | 5.6392 | 7.1617 |
| (0.083, −0.167, −0.25) | 3.3138 | 3.6651 | 3.9246 | 5.7504 | 7.0863 |
| (0.167, −0.083, −0.333) | 3.2983 | 3.6980 | 3.9246 | 5.7265 | 6.8205 |
| (0.333, 0, −0.333) | 3.2644 | 3.7274 | 3.9243 | 5.7320 | 6.9251 |
| (0.417, 0.083, −0.333) | 3.2514 | 3.7422 | 3.9240 | 5.7982 | 6.9448 |
| (0.167, 0.333, −0.333) | 3.2979 | 3.7192 | 3.9233 | 6.3210 | 6.7357 |
| (0.083, −0.083, −0.333) | 3.3104 | 3.6882 | 3.9232 | 5.7343 | 6.7151 |
| (0.167, 0, −0.417) | 3.2927 | 3.7173 | 3.9232 | 5.8117 | 6.5000 |
| (0.333, −0.167, 0.333) | 3.2498 | 3.7488 | 3.9226 | 6.0529 | 6.6090 |
| (0.333, −0.083, −0.25) | 3.2752 | 3.6918 | 3.9226 | 5.7510 | 6.9868 |
| (0, 0, 0.5) | 3.3081 | 3.7079 | 3.9222 | 5.9050 | 6.2934 |
| (0.333, 0.167, 0.167) | 3.2801 | 3.6578 | 3.9221 | 5.9206 | 6.6762 |
| (0.083, 0.083, 0.25) | 3.3165 | 3.6621 | 3.9210 | 5.7288 | 6.7010 |
| (0.5, 0.167, 0.167) | 3.2648 | 3.6679 | 3.9209 | 6.0376 | 6.5512 |
| (0.25, 0, −0.083) | 3.3042 | 3.6284 | 3.8927 | 5.6440 | 7.0393 |
| (0.333, 0.167, −0.333) | 3.2692 | 3.7290 | 3.9195 | 5.8984 | 6.8085 |
| (0.333, 0.083, −0.333) | 3.2659 | 3.7291 | 3.9190 | 5.7777 | 6.8502 |
| (0.25, 0, −0.333) | 3.2820 | 3.7123 | 3.9188 | 5.7172 | 6.8072 |
| (0, 0.333, −0.333) | 3.2995 | 3.7230 | 3.9187 | 6.3938 | 6.6558 |
| (0.25, −0.083, −0.25) | 3.2916 | 3.6805 | 3.9184 | 5.6986 | 7.1062 |
| (0.5, 0.333, 0.167) | 3.2634 | 3.6770 | 3.9183 | 6.3032 | 6.9131 |
| (0.333, 0.333, 0.167) | 3.2691 | 3.6688 | 3.9182 | 6.1511 | 7.1446 |
| (0.167, −0.083, −0.167) | 3.3118 | 3.6415 | 3.9049 | 5.6465 | 7.2153 |
| (0.417, 0, −0.25) | 3.2598 | 3.7062 | 3.9170 | 5.7646 | 6.8519 |
| (0, 0.083, 0.25) | 3.3196 | 3.6595 | 3.9169 | 5.6867 | 6.8090 |
| (0.167, 0.167, 0.167) | 3.3049 | 3.6439 | 3.9167 | 5.7710 | 6.9541 |
| (0.167, 0, 0.25) | 3.3055 | 3.6763 | 3.9167 | 5.8357 | 6.4494 |
| (0.25, 0.083, 0.167) | 3.2974 | 3.6508 | 3.9164 | 5.7982 | 6.6279 |
| (0.167, −0.083, −0.25) | 3.3059 | 3.6694 | 3.9156 | 5.6722 | 7.0206 |
| (0.333, −0.167, −0.167) | 3.2828 | 3.6622 | 3.9151 | 5.8924 | 6.8455 |
| (0.083, −0.083, −0.25) | 3.3158 | 3.6619 | 3.9150 | 5.6687 | 6.9120 |
| (0, 0, 0.333) | 3.3143 | 3.6860 | 3.9148 | 5.7733 | 6.5033 |
| (0.167, 0, −0.333) | 3.2981 | 3.6981 | 3.9147 | 5.7197 | 6.6896 |
| (0.083, 0.25, 0.167) | 3.3082 | 3.6475 | 3.9139 | 5.8669 | 7.2785 |
| (0.167, −0.083, −0.083) | 3.3152 | 3.6227 | 3.8954 | 5.6504 | 7.1304 |
| (0.25, 0.083, −0.333) | 3.2827 | 3.7140 | 3.9134 | 5.7759 | 6.7211 |
| (0.083, 0.167, 0.167) | 3.3145 | 3.6397 | 3.9133 | 5.7327 | 7.0724 |
| (0.083, 0, −0.333) | 3.3097 | 3.6886 | 3.9132 | 5.7367 | 6.5923 |
| (0.167, 0.083, 0.167) | 3.3099 | 3.6426 | 3.9129 | 5.7176 | 6.7679 |
| (0.167, 0.333, 0.167) | 3.2910 | 3.6607 | 3.9128 | 6.0628 | 7.2505 |
| (0.333, −0.333, −0.167) | 3.2780 | 3.6764 | 3.9127 | 6.2993 | 6.9548 |
| (0.167, 0, −0.25) | 3.3051 | 3.6707 | 3.9051 | 5.6516 | 6.8892 |
| (0.167, −0.167, 0.333) | 3.2836 | 3.7269 | 3.9123 | 6.1857 | 6.2975 |
| (0.333, 0, −0.25) | 3.2749 | 3.6958 | 3.9123 | 5.7006 | 7.0313 |
| (0, 0.25, 0.167) | 3.3133 | 3.6473 | 3.9119 | 5.8649 | 7.3620 |
| (0.333, 0, 0.167) | 3.2825 | 3.6673 | 3.9113 | 5.9296 | 6.3911 |
| (0.083, 0, 0.25) | 3.3156 | 3.6667 | 3.9113 | 5.7470 | 6.5729 |
| (0, 0.167, 0.167) | 3.3190 | 3.6384 | 3.9109 | 5.7179 | 7.1740 |
| (0.167, 0.083, −0.167) | 3.3081 | 3.6480 | 3.8873 | 5.6533 | 7.0079 |
| (0.167, −0.167, −0.167) | 3.3093 | 3.6463 | 3.9106 | 5.7564 | 7.2637 |
| (0.083, −0.167, −0.167) | 3.3171 | 3.6405 | 3.9100 | 5.7253 | 7.2723 |
| (0.25, 0, 0.167) | 3.2975 | 3.6576 | 3.9097 | 5.8340 | 6.4955 |
| (0.333, −0.083, −0.167) | 3.2858 | 3.6601 | 3.9096 | 5.7589 | 6.8803 |
| (0.083, 0.083, 0.167) | 3.3187 | 3.6367 | 3.9089 | 5.6635 | 6.8949 |
| (0.167, 0.083, −0.333) | 3.2980 | 3.7012 | 3.9087 | 5.7862 | 6.6141 |
| (0.5, 0, 0.167) | 3.2639 | 3.6756 | 3.9082 | 5.8737 | 6.5456 |
| (0.417, 0.083, −0.25) | 3.2592 | 3.7129 | 3.9082 | 5.7769 | 6.9695 |
| (0.25, 0, −0.25) | 3.2909 | 3.6826 | 3.9080 | 5.6640 | 7.0015 |
| (0, 0.333, 0.167) | 3.3069 | 3.6596 | 3.9079 | 6.0615 | 7.3167 |
| (0.167, 0.167, −0.333) | 3.2988 | 3.7072 | 3.9078 | 5.9179 | 6.5985 |
| (0.167, −0.333, −0.167) | 3.3001 | 3.6671 | 3.9078 | 6.1485 | 7.1796 |
| (0.25, 0.083, −0.083) | 3.3003 | 3.6323 | 3.8861 | 5.6568 | 7.1913 |
| (0, 0, 0.25) | 3.3190 | 3.6621 | 3.9068 | 5.6901 | 6.6827 |
| (0.25, −0.083, −0.167) | 3.2999 | 3.6505 | 3.9068 | 5.6893 | 7.0991 |
| (0.167, 0, 0.167) | 3.3107 | 3.6477 | 3.9062 | 5.7386 | 6.6316 |
| (0.417, 0, −0.167) | 3.2718 | 3.6714 | 3.9049 | 5.7765 | 6.7498 |
| (0, 0.167, −0.333) | 3.3071 | 3.7060 | 3.9047 | 5.9954 | 6.4550 |
| (0.083, 0, −0.25) | 3.3151 | 3.6634 | 3.9046 | 5.6601 | 6.7836 |
| (0.167, 0.083, 0.083) | 3.3118 | 3.6223 | 3.8992 | 5.6598 | 6.9652 |
| (0.333, 0.083, −0.25) | 3.2733 | 3.7008 | 3.9037 | 5.7299 | 7.0222 |
| (0.083, 0.083, −0.167) | 3.3170 | 3.6436 | 3.8871 | 5.6611 | 6.9048 |
| (0.333, 0.083, 0.083) | 3.2891 | 3.6369 | 3.9030 | 5.8079 | 6.6577 |
| (0.417, 0.083, 0.083) | 3.2790 | 3.6432 | 3.9030 | 5.8950 | 6.5313 |
| (0.5, 0.5, 0.167) | 3.2643 | 3.6920 | 3.9020 | 6.6342 | 6.7008 |
| (0.083, 0, 0.167) | 3.3196 | 3.6401 | 3.9019 | 5.6683 | 6.7627 |
| (0.25, 0.083, 0.083) | 3.3007 | 3.6292 | 3.9015 | 5.7226 | 6.8140 |
| (0.333, 0, −0.167) | 3.2852 | 3.6624 | 3.9014 | 5.6945 | 6.9715 |
| (0.333, 0.5, 0.167) | 3.2620 | 3.6900 | 3.9008 | 6.5367 | 6.7662 |

BoltzTraP2 returned 3.9925 eV for the valence band's top and 5.5716 eV for the conduction band's bottom. Their difference is a gap of 1.579 eV, against 1.575 eV in the run that relaxed the cell, which had rVV10 and other settings. A semilocal gap is too narrow, and a hybrid functional widens it by mixing in exact exchange. In separate runs in our DFT code, the dielectric-dependent hybrid of r²SCAN made this state's gap 2.180 eV wider than r²SCAN did, so for transport the two sides were moved that much further apart. That matters only for carriers that heat excites across it, and leaves the masses as they are.

A series can swing between its points, so 40 further k-points beside the edges were calculated and kept out of the fit:

| k | V1 calculated | V1 fitted | C1 calculated | C1 fitted |
| --- | --- | --- | --- | --- |
| (0.005, −0.012, −0.007) | 3.8892 | 3.8891 | 5.5724 | 5.5724 |
| (−0.026, −0.009, 0.019) | 3.8890 | 3.8890 | 5.5726 | 5.5726 |
| (−0.016, 0.032, −0.047) | 3.8889 | 3.8889 | 5.5879 | 5.5879 |
| (−0.068, 0.059, 0.038) | 3.8905 | 3.8905 | 5.5981 | 5.5981 |
| (0.005, −0.012, 0.159) | 3.8966 | 3.8966 | 5.6276 | 5.6275 |
| (−0.026, −0.009, 0.185) | 3.8983 | 3.8983 | 5.6323 | 5.6323 |
| (−0.016, 0.032, 0.12) | 3.8961 | 3.8961 | 5.5943 | 5.5945 |
| (−0.068, 0.059, 0.205) | 3.9069 | 3.9069 | 5.6324 | 5.6323 |
| (0.171, −0.012, −0.007) | 3.8912 | 3.8912 | 5.6224 | 5.6222 |
| (0.14, −0.009, 0.019) | 3.8913 | 3.8913 | 5.6141 | 5.6140 |
| (0.15, 0.032, −0.047) | 3.8887 | 3.8887 | 5.5967 | 5.5970 |
| (0.099, 0.059, 0.038) | 3.8917 | 3.8917 | 5.6021 | 5.6021 |
| (0.171, −0.012, −0.174) | 3.8985 | 3.8985 | 5.6145 | 5.6143 |
| (0.14, −0.009, −0.148) | 3.8956 | 3.8956 | 5.6011 | 5.6012 |
| (0.15, 0.032, −0.214) | 3.8971 | 3.8971 | 5.6406 | 5.6403 |
| (0.099, 0.059, −0.129) | 3.8876 | 3.8876 | 5.6166 | 5.6163 |
| (0.171, 0.488, 0.493) | 3.9769 | 3.9769 | 6.6099 | 6.6198 |
| (0.14, 0.491, −0.481) | 3.9743 | 3.9743 | 6.6108 | 6.6086 |
| (0.15, −0.468, 0.453) | 3.9722 | 3.9723 | 6.5859 | 6.5717 |
| (0.099, −0.441, −0.462) | 3.9710 | 3.9710 | 6.4615 | 6.5052 |
| (0.338, −0.012, −0.174) | 3.9037 | 3.9037 | 5.7024 | 5.7022 |
| (0.307, −0.009, −0.148) | 3.8994 | 3.8993 | 5.6783 | 5.6783 |
| (0.317, 0.032, −0.214) | 3.9028 | 3.9028 | 5.6842 | 5.6841 |
| (0.265, 0.059, −0.129) | 3.8899 | 3.8899 | 5.6522 | 5.6520 |
| (0.338, 0.322, 0.493) | 3.9765 | 3.9765 | 6.4873 | 6.4729 |
| (0.307, 0.325, −0.481) | 3.9715 | 3.9715 | 6.4545 | 6.4633 |
| (0.317, 0.365, 0.453) | 3.9815 | 3.9815 | 6.4765 | 6.5354 |
| (0.265, 0.392, −0.462) | 3.9735 | 3.9734 | 6.5451 | 6.5916 |
| (0.338, 0.488, 0.493) | 3.9875 | 3.9876 | 6.7498 | 6.7559 |
| (0.307, 0.491, −0.481) | 3.9848 | 3.9848 | 6.7440 | 6.7397 |
| (0.317, −0.468, 0.453) | 3.9831 | 3.9832 | 6.6550 | 6.6618 |
| (0.265, −0.441, −0.462) | 3.9803 | 3.9803 | 6.5353 | 6.5937 |
| (−0.495, 0.322, 0.493) | 3.9810 | 3.9810 | 6.3552 | 6.3479 |
| (0.474, 0.325, −0.481) | 3.9789 | 3.9789 | 6.3741 | 6.3744 |
| (0.484, 0.365, 0.453) | 3.9868 | 3.9867 | 6.5218 | 6.5402 |
| (0.432, 0.392, −0.462) | 3.9832 | 3.9831 | 6.5991 | 6.6443 |
| (−0.495, 0.488, 0.493) | 3.9925 | 3.9925 | 6.8173 | 6.8230 |
| (0.474, 0.491, −0.481) | 3.9919 | 3.9919 | 6.8270 | 6.8252 |
| (0.484, −0.468, 0.453) | 3.9890 | 3.9890 | 6.7533 | 6.7792 |
| (0.432, −0.441, −0.462) | 3.9897 | 3.9896 | 6.6616 | 6.7262 |

Over all the bands, weighted by how near each level is to its edge, the root mean square miss is 0.2 meV. The series doesn't overshoot the calculated edges.

### Valleys and band edges

A valley is a minimum of a band's distance from the gap. Minima with a barrier of under 15 meV between them count as one valley, which is placed at a point of symmetry if it holds one, and its depth is that of its lowest point. These lie within 0.3 eV of their edge. Copies are those that symmetry makes, less any that are joined in that way, and more copies or bands hold more carriers at the same energy.

| Carriers | k | Depth (eV) | Copies | Bands |
| --- | --- | --- | --- | --- |
| holes | (0.5, 0.5, 0.5) | 0.000 | 1 | 1 |
| holes | (0.5, 0, 0.5) | 0.218 | 1 | 1 |
| electrons | (0, 0, 0) | 0.000 | 1 | 1 |

The highest valence band is 0.14 eV wide among the calculated points, and the lowest conduction band 1.25 eV.

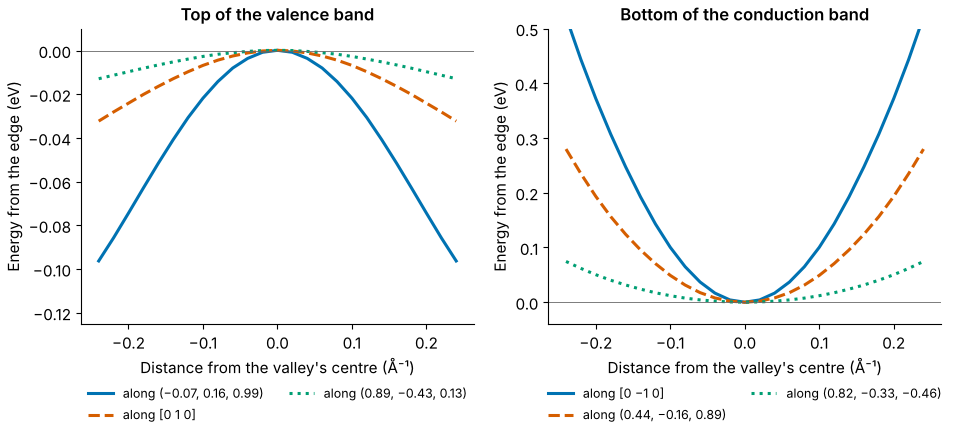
The interpolated bands of Rb3Li2Tl2Ag2Sb9O27 (S29) near each edge, in r²SCAN, along the three principal axes of that side's conductivity. Thick lines are the band at the edge, and thin ones any of the next three that come into view. The two panels have their own scales.

The band at the holes' edge, in eV from that edge, through k = (0.5, 0.5, 0.5):

| Distance (Å⁻¹) | Along (−0.07, 0.16, 0.99) | Along [0 1 0] | Along (0.89, −0.43, 0.13) |
| --- | --- | --- | --- |
| −0.24 | −0.0963 | −0.0323 | −0.0129 |
| −0.22 | −0.0857 | −0.0281 | −0.0113 |
| −0.20 | −0.0744 | −0.0241 | −0.0097 |
| −0.18 | −0.0629 | −0.0201 | −0.0081 |
| −0.16 | −0.0516 | −0.0164 | −0.0066 |
| −0.14 | −0.0408 | −0.0129 | −0.0052 |
| −0.12 | −0.0307 | −0.0097 | −0.0039 |
| −0.10 | −0.0218 | −0.0068 | −0.0027 |
| −0.08 | −0.0142 | −0.0044 | −0.0017 |
| −0.06 | −0.0080 | −0.0025 | −0.0010 |
| −0.04 | −0.0036 | −0.0011 | −0.0004 |
| −0.02 | −0.0008 | −0.0002 | 0.0000 |
| 0.00 | 0.0001 | 0.0001 | 0.0001 |
| 0.02 | −0.0008 | −0.0002 | 0.0000 |
| 0.04 | −0.0036 | −0.0011 | −0.0004 |
| 0.06 | −0.0080 | −0.0025 | −0.0010 |
| 0.08 | −0.0142 | −0.0044 | −0.0017 |
| 0.10 | −0.0218 | −0.0068 | −0.0027 |
| 0.12 | −0.0307 | −0.0097 | −0.0039 |
| 0.14 | −0.0408 | −0.0129 | −0.0052 |
| 0.16 | −0.0516 | −0.0164 | −0.0066 |
| 0.18 | −0.0629 | −0.0201 | −0.0081 |
| 0.20 | −0.0744 | −0.0241 | −0.0097 |
| 0.22 | −0.0857 | −0.0281 | −0.0113 |
| 0.24 | −0.0963 | −0.0323 | −0.0129 |

Its rise is its mean move away from the gap at ±0.04 Å⁻¹, and a parabola has m/mₑ = 3.81 eV Å² × k² over that rise. These masses are the fitted series' at this one point, and the next section's average over all the warm carriers.

| Along | Rise (meV) | Mass (mₑ) |
| --- | --- | --- |
| (−0.07, 0.16, 0.99) | 3.70 | 1.6 |
| [0 1 0] | 1.20 | 5.1 |
| (0.89, −0.43, 0.13) | 0.50 | 12 |

The band at the electrons' edge, in eV from that edge, through k = (0, 0, 0):

| Distance (Å⁻¹) | Along [0 −1 0] | Along (0.44, −0.16, 0.89) | Along (0.82, −0.33, −0.46) |
| --- | --- | --- | --- |
| −0.24 | 0.5218 | 0.2799 | 0.0745 |
| −0.22 | 0.4435 | 0.2349 | 0.0618 |
| −0.20 | 0.3722 | 0.1934 | 0.0503 |
| −0.18 | 0.3072 | 0.1565 | 0.0402 |
| −0.16 | 0.2475 | 0.1242 | 0.0315 |
| −0.14 | 0.1926 | 0.0956 | 0.0239 |
| −0.12 | 0.1431 | 0.0706 | 0.0173 |
| −0.10 | 0.1003 | 0.0490 | 0.0119 |
| −0.08 | 0.0648 | 0.0313 | 0.0075 |
| −0.06 | 0.0369 | 0.0175 | 0.0042 |
| −0.04 | 0.0166 | 0.0078 | 0.0019 |
| −0.02 | 0.0042 | 0.0019 | 0.0005 |
| 0.00 | 0.0000 | 0.0000 | 0.0000 |
| 0.02 | 0.0042 | 0.0019 | 0.0005 |
| 0.04 | 0.0166 | 0.0078 | 0.0019 |
| 0.06 | 0.0369 | 0.0175 | 0.0042 |
| 0.08 | 0.0648 | 0.0313 | 0.0075 |
| 0.10 | 0.1003 | 0.0490 | 0.0119 |
| 0.12 | 0.1431 | 0.0706 | 0.0173 |
| 0.14 | 0.1926 | 0.0956 | 0.0239 |
| 0.16 | 0.2475 | 0.1242 | 0.0315 |
| 0.18 | 0.3072 | 0.1565 | 0.0402 |
| 0.20 | 0.3722 | 0.1934 | 0.0503 |
| 0.22 | 0.4435 | 0.2349 | 0.0618 |
| 0.24 | 0.5218 | 0.2799 | 0.0745 |

Its rises and masses are found in the same way.

| Along | Rise (meV) | Mass (mₑ) |
| --- | --- | --- |
| [0 −1 0] | 16.60 | 0.37 |
| (0.44, −0.16, 0.89) | 7.80 | 0.78 |
| (0.82, −0.33, −0.46) | 1.90 | 3.2 |

### Effective masses

The mass that counts for conduction averages over every valley and band that the carriers occupy. With one time τ between collisions, σ = ne²τ/m, so the calculated σ/τ and n give the tensor 1/m without any knowledge of τ.

For holes at 300 K, BoltzTraP2 returned these densities and conductivities, with σ/τ in 10¹⁶ S/(m s):

| Fermi level into the band (eV) | Holes per cm³ | xx | xy | xz | yy | yz | zz |
| --- | --- | --- | --- | --- | --- | --- | --- |
| −0.270 | 1.13×10¹⁶ | 0.0010 | 0.0007 | −0.0008 | 0.0024 | 0.0015 | 0.0111 |
| −0.250 | 2.44×10¹⁶ | 0.0021 | 0.0015 | −0.0018 | 0.0052 | 0.0032 | 0.0240 |
| −0.230 | 5.30×10¹⁶ | 0.0046 | 0.0033 | −0.0039 | 0.0113 | 0.0069 | 0.0520 |
| −0.210 | 1.15×10¹⁷ | 0.0099 | 0.0071 | −0.0084 | 0.0246 | 0.0149 | 0.1128 |
| −0.190 | 2.49×10¹⁷ | 0.0214 | 0.0154 | −0.0181 | 0.0533 | 0.0323 | 0.2444 |
| −0.170 | 5.39×10¹⁷ | 0.0464 | 0.0334 | −0.0392 | 0.1155 | 0.0700 | 0.5295 |
| −0.150 | 1.17×10¹⁸ | 0.1004 | 0.0724 | −0.0850 | 0.2501 | 0.1515 | 1.1470 |
| −0.130 | 2.53×10¹⁸ | 0.2172 | 0.1566 | −0.1838 | 0.5412 | 0.3281 | 2.4823 |
| −0.110 | 5.47×10¹⁸ | 0.4687 | 0.3381 | −0.3967 | 1.1685 | 0.7093 | 5.3622 |
| −0.090 | 1.18×10¹⁹ | 1.0061 | 0.7268 | −0.8519 | 2.5117 | 1.5287 | 11.5377 |
| −0.070 | 2.53×10¹⁹ | 2.1359 | 1.5471 | −1.8106 | 5.3479 | 3.2736 | 24.6185 |
| −0.050 | 5.35×10¹⁹ | 4.4330 | 3.2289 | −3.7656 | 11.1654 | 6.9170 | 51.6313 |

Between those rows, the 1.0×10¹⁷ holes per cm³ of a net doping of 10¹⁷ have this σ/τ, in the same unit:

```
    0.008601     0.006198    -0.007276
    0.006198     0.021417     0.012971
   -0.007276     0.012971     0.098197
```

Dividing by ne²/mₑ = 0.2818, also in that unit, gives 1/m in 1/mₑ:

```
    0.03052     0.02199    -0.02582
    0.02199     0.07600     0.04603
   -0.02582     0.04603     0.34847
```

Its principal masses are 2.8 along (−0.07, 0.16, 0.99), 12 along [0 1 0] and over 30 along (0.89, −0.43, 0.13). The conductivity mass of grains side by side is their harmonic mean, 6.59 mₑ. The Fermi level lies 0.214 eV from the edge, inside the gap, where one parabolic band of free electrons would hold 6.48×10¹⁵ per cm³. The density-of-states mass is therefore (1.00×10¹⁷/6.48×10¹⁵)^(2/3) = 6.20 mₑ.

With four different tenths of the k-points left out of the fit, though never the two at the edges, the conductivity mass is 6.589, 6.579, 6.588 and 6.595. Its largest change, 0.014 mₑ, is taken as the error from the sampling.

For electrons at 300 K, BoltzTraP2 returned these densities and conductivities, with σ/τ in 10¹⁶ S/(m s):

| Fermi level into the band (eV) | Electrons per cm³ | xx | xy | xz | yy | yz | zz |
| --- | --- | --- | --- | --- | --- | --- | --- |
| −0.200 | 1.03×10¹⁶ | 0.0241 | 0.0208 | 0.0104 | 0.0687 | −0.0047 | 0.0317 |
| −0.180 | 2.23×10¹⁶ | 0.0522 | 0.0451 | 0.0225 | 0.1489 | −0.0101 | 0.0686 |
| −0.160 | 4.84×10¹⁶ | 0.1132 | 0.0978 | 0.0488 | 0.3226 | −0.0219 | 0.1487 |
| −0.140 | 1.05×10¹⁷ | 0.2452 | 0.2118 | 0.1058 | 0.6987 | −0.0475 | 0.3220 |
| −0.120 | 2.27×10¹⁷ | 0.5305 | 0.4582 | 0.2288 | 1.5117 | −0.1028 | 0.6967 |
| −0.100 | 4.89×10¹⁷ | 1.1453 | 0.9893 | 0.4941 | 3.2636 | −0.2220 | 1.5041 |
| −0.080 | 1.05×10¹⁸ | 2.4617 | 2.1257 | 1.0618 | 7.0137 | −0.4771 | 3.2326 |
| −0.060 | 2.24×10¹⁸ | 5.2420 | 4.5239 | 2.2603 | 14.9298 | −1.0156 | 6.8823 |
| −0.040 | 4.68×10¹⁸ | 10.9554 | 9.4434 | 4.7213 | 31.1802 | −2.1214 | 14.3784 |
| −0.020 | 9.44×10¹⁸ | 22.1189 | 19.0237 | 9.5219 | 62.8691 | −4.2782 | 29.0090 |
| 0.000 | 1.80×10¹⁹ | 42.2274 | 36.1802 | 18.1443 | 119.7520 | −8.1515 | 55.3065 |
| +0.020 | 3.18×10¹⁹ | 74.7290 | 63.6679 | 32.0219 | 211.2070 | −14.3820 | 97.6538 |
| +0.040 | 5.16×10¹⁹ | 121.5290 | 102.8140 | 51.9121 | 342.0000 | −23.2928 | 158.2940 |
| +0.060 | 7.74×10¹⁹ | 182.4800 | 153.2190 | 77.7539 | 511.0530 | −34.7986 | 236.7240 |

Between those rows, the 1.0×10¹⁷ electrons per cm³ of a net doping of 10¹⁷ have this σ/τ, in the same unit:

```
    0.2340     0.2022     0.1010
    0.2022     0.6670    -0.0454
    0.1010    -0.0454     0.3074
```

Dividing by ne²/mₑ = 0.2818, also in that unit, gives 1/m in 1/mₑ:

```
    0.831     0.717     0.358
    0.717     2.367    -0.161
    0.358    -0.161     1.091
```

Its principal masses are 0.38 along [0 1 0], 0.77 along (0.44, −0.16, 0.89) and 2.9 along (0.82, −0.33, −0.46). The conductivity mass of grains side by side is their harmonic mean, 0.700 mₑ. The Fermi level lies 0.141 eV from the edge, inside the gap, where one parabolic band of free electrons would hold 1.06×10¹⁷ per cm³. The density-of-states mass is therefore (1.00×10¹⁷/1.06×10¹⁷)^(2/3) = 0.960 mₑ.

With four different tenths of the k-points left out of the fit, though never the two at the edges, the conductivity mass is 0.6991, 0.6990, 0.6986 and 0.6997. Its largest change, 9.6×10⁻⁴ mₑ, is taken as the error from the sampling. BoltzTraP2's four fits and sums, for both carriers, took 35 s on 4 CPUs (Intel Xeon @ 2.80GHz).

Hotter carriers reach further from the edge, where a band is no longer a parabola and other valleys begin:

| Carriers | T (K) | Lightest | Middle | Heaviest | Conductivity mass | Density-of-states mass |
| --- | --- | --- | --- | --- | --- | --- |
| holes | 300 | 2.80 | 12.3 | over 30 | 6.59 | 6.20 |
| holes | 600 | 4.72 | 24.1 | over 30 | 11.5 | 5.61 |
| holes | 900 | 6.79 | over 30 | over 30 | 16.7 | 4.92 |
| electrons | 300 | 0.377 | 0.772 | 2.92 | 0.700 | 0.960 |
| electrons | 600 | 0.389 | 0.790 | 2.97 | 0.719 | 0.958 |
| electrons | 900 | 0.403 | 0.844 | 3.24 | 0.754 | 0.965 |

### The undoped crystal

A band holds carriers as N = 2(m kT/2πħ²)^(3/2) levels at its edge would, with m the density-of-states mass above. Heat then excites nᵢ = √(N_c N_v) exp(−E_g/2kT) of each kind. The gap is 1.579 + 2.180 = 3.759 eV, with the correction from the dielectric-dependent hybrid of r²SCAN, and is kept at its value for atoms at rest. Hybrids differ in how much exact exchange they mix in, and so in the gap. In the calculation of this polymorph's optics, HSE06 widens it by 2.666 − 1.553 = 1.113 eV. That would multiply nᵢ at 300 K by exp((2.180 − 1.113) eV/2kT), which is about 9.2×10⁸, and shows how uncertain nᵢ is.

| T (K) | N_c (per cm³) | N_v (per cm³) | E_g/2kT | nᵢ (per cm³) | Fermi level above the valence top (eV) |
| --- | --- | --- | --- | --- | --- |
| 300 | 2.36×10¹⁹ | 3.87×10²⁰ | 72.70 | 2.54×10⁻¹² | 1.916 |
| 600 | 6.66×10¹⁹ | 9.43×10²⁰ | 36.35 | 40900 | 1.948 |
| 900 | 1.24×10²⁰ | 1.42×10²¹ | 24.23 | 1.25×10¹⁰ | 1.974 |

### The Hall effect

With one kind of carrier alone, a Hall measurement gives n/r in place of the carriers' density n. With one time between collisions, the factor r is 1 for a single parabolic band, and departs from it where bands are warped or where light and heavy carriers conduct together. The sums were taken on a mesh of 75×63×55. For each carrier, S is the sum of v²(−∂f/∂E) along an axis, in 1/mₑ, and A is that of the slopes times the band's curvature in the plane of two axes, in 1/mₑ². For a field along axis 3, r₃ = A₁₂/(S₁S₂), and likewise for the others. None is given where the carriers would have to move along an axis with a mass over 3, since they would hop. A time that changes with energy would raise r. The fit and these sums took 4 s on 16 CPUs (AMD EPYC).

For electrons, axes 1, 2 and 3 lie along [0 −1 0], (0.44, −0.16, 0.89) and (0.82, −0.33, −0.46).

| T (K) | Per cm³ | S₁ | S₂ | S₃ | A₂₃ | A₁₃ | A₁₂ | r₁ | r₂ | r₃ |
| --- | --- | --- | --- | --- | --- | --- | --- | --- | --- | --- |
| 300 | 10¹⁷ | 2.650 | 1.296 | 0.3420 | 0.4419 | 0.9059 | 3.436 | 1.00 | 1.00 | 1.00 |
| 300 | 10¹⁹ | 2.646 | 1.296 | 0.3439 | 0.4443 | 0.9096 | 3.431 | 1.00 | 1.00 | 1.00 |
| 300 | 10²⁰ | 2.610 | 1.290 | 0.3530 | 0.4510 | 0.9205 | 3.369 | 0.99 | 1.00 | 1.00 |
| 600 | 10¹⁷ | 2.568 | 1.265 | 0.3373 | 0.4102 | 0.8636 | 3.254 | 0.96 | 1.00 | 1.00 |
| 600 | 10¹⁹ | 2.563 | 1.264 | 0.3370 | 0.4085 | 0.8613 | 3.244 | 0.96 | 1.00 | 1.00 |
| 600 | 10²⁰ | 2.521 | 1.245 | 0.3311 | 0.3859 | 0.8305 | 3.145 | 0.94 | 0.99 | 1.00 |
| 900 | 10¹⁷ | 2.483 | 1.184 | 0.3090 | 0.3239 | 0.7635 | 2.955 | 0.89 | 1.00 | 1.01 |
| 900 | 10¹⁹ | 2.479 | 1.181 | 0.3080 | 0.3207 | 0.7597 | 2.944 | 0.88 | 0.99 | 1.01 |
| 900 | 10²⁰ | 2.447 | 1.153 | 0.2978 | 0.2893 | 0.7226 | 2.835 | 0.84 | 0.99 | 1.00 |

### Limits

A mass's error bar is its largest change when a tenth of the k-points is left out of the fit. That covers the sampling alone, and not the functional or the model. Spin–orbit coupling is left out of S29, though heavy elements make up much of a band edge in the run that relaxed the cell, so that side's mass is uncertain. No Boltzmann mobility is given for holes. The holes' conductivity mass is over 3 electron masses, so they would go only about an atomic spacing between collisions, and band transport doesn't describe them. No Boltzmann mobility is given for electrons. It would need the static permittivity and the elastic constants of this cell from DFT. Whether the crystal can be doped is a question for its defects.

## Thermoelectric transport in Rb3Li2Tl2Ag2Sb9O27 (S29)

The bands are VASP's, in r²SCAN, with a Hubbard U where the polymorph has one.

The values are those of state S29, which stands for the polymorph. The bands, and any rates of scattering, are those of the calculation of the carriers.

### From the bands alone

The Seebeck coefficient S is the mean entropy that a carrier takes with it, over its charge. It depends on how the time between collisions changes with energy, and not on its size, so with few carriers, all of one kind, the bands nearly settle it. Rigid bands are filled to each doping. Two simple models show how much it hangs on the scattering: one time for all carriers, and a rate in proportion to the density of states, as sound waves give. σ/τ is the conductivity for each second of that one time. A mean S is tr(σS)/tr σ, in which each direction counts by its conductivity, so off-diagonal terms can put it outside the three entries shown. The second model's rate can turn the sign of S, which is that model's doing and no prediction. Where heat excites about as many carriers as the doping gives, electrons and holes cancel in S, which then hangs on the gap and on the ratio of their times.

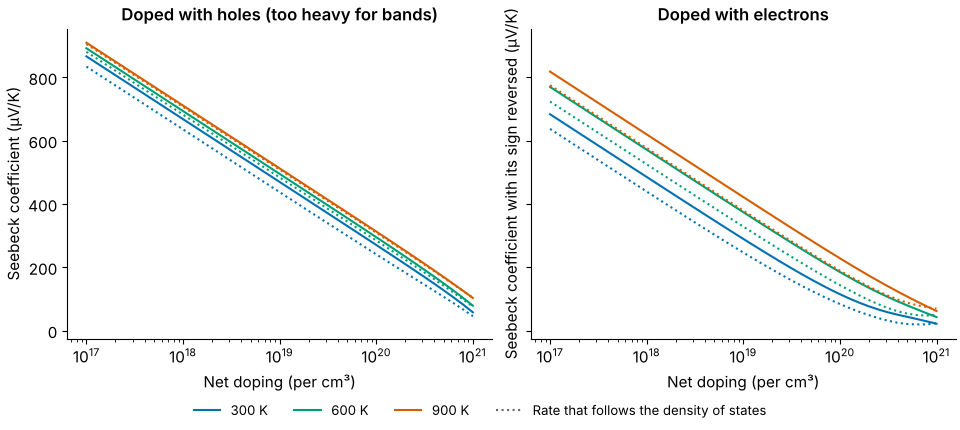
The Seebeck coefficient of Rb3Li2Tl2Ag2Sb9O27 (S29) from its bands alone, for grains side by side. Solid lines give every carrier the same time between collisions, and dotted ones a rate of scattering in proportion to the density of states. Where the carriers are too heavy for bands, the values are only formal.

With holes, which are too heavy for band transport, so that these are formal values, BoltzTraP2's sums give the following, with S in μV/K:

| T (K) | Net doping per cm³ | Fermi level into the band (eV) | S xx | S yy | S zz | Mean S | Mean S in the second model | σ/τ (S/(m s)) |
| --- | --- | --- | --- | --- | --- | --- | --- | --- |
| 300 | 10¹⁷ | −0.214 | +835 | +849 | +871 | +867 | +834 | 4.27×10¹⁴ |
| 300 | 3×10¹⁷ | −0.185 | +740 | +754 | +776 | +772 | +740 | 1.28×10¹⁵ |
| 300 | 10¹⁸ | −0.154 | +636 | +650 | +672 | +668 | +636 | 4.27×10¹⁵ |
| 300 | 3×10¹⁸ | −0.126 | +542 | +556 | +578 | +574 | +541 | 1.28×10¹⁶ |
| 300 | 10¹⁹ | −0.094 | +438 | +452 | +474 | +470 | +438 | 4.26×10¹⁶ |
| 300 | 3×10¹⁹ | −0.065 | +343 | +357 | +379 | +375 | +343 | 1.27×10¹⁷ |
| 300 | 10²⁰ | −0.033 | +239 | +252 | +275 | +271 | +241 | 4.12×10¹⁷ |
| 300 | 3×10²⁰ | 0.000 | +143 | +155 | +178 | +174 | +149 | 1.15×10¹⁸ |
| 300 | 10²¹ | +0.047 | +29 | +38 | +61 | +58 | +46 | 2.84×10¹⁸ |
| 600 | 10¹⁷ | −0.473 | +881 | +882 | +894 | +892 | +881 | 2.45×10¹⁴ |
| 600 | 3×10¹⁷ | −0.416 | +786 | +787 | +799 | +798 | +786 | 7.36×10¹⁴ |
| 600 | 10¹⁸ | −0.354 | +682 | +683 | +696 | +694 | +683 | 2.45×10¹⁵ |
| 600 | 3×10¹⁸ | −0.297 | +588 | +589 | +601 | +599 | +588 | 7.35×10¹⁵ |
| 600 | 10¹⁹ | −0.235 | +484 | +485 | +497 | +495 | +484 | 2.45×10¹⁶ |
| 600 | 3×10¹⁹ | −0.178 | +389 | +390 | +402 | +400 | +389 | 7.29×10¹⁶ |
| 600 | 10²⁰ | −0.114 | +284 | +285 | +297 | +295 | +285 | 2.37×10¹⁷ |
| 600 | 3×10²⁰ | −0.052 | +188 | +187 | +198 | +197 | +188 | 6.65×10¹⁷ |
| 600 | 10²¹ | +0.028 | +81 | +72 | +80 | +79 | +75 | 1.69×10¹⁸ |
| 900 | 10¹⁷ | −0.742 | +915 | +906 | +909 | +910 | +905 | 1.69×10¹⁴ |
| 900 | 3×10¹⁷ | −0.656 | +821 | +811 | +815 | +815 | +811 | 5.06×10¹⁴ |
| 900 | 10¹⁸ | −0.563 | +717 | +707 | +711 | +711 | +707 | 1.69×10¹⁵ |
| 900 | 3×10¹⁸ | −0.478 | +622 | +613 | +616 | +617 | +612 | 5.06×10¹⁵ |
| 900 | 10¹⁹ | −0.384 | +519 | +509 | +512 | +513 | +508 | 1.68×10¹⁶ |
| 900 | 3×10¹⁹ | −0.298 | +424 | +414 | +417 | +418 | +414 | 5.02×10¹⁶ |
| 900 | 10²⁰ | −0.203 | +320 | +309 | +313 | +313 | +309 | 1.64×10¹⁷ |
| 900 | 3×10²⁰ | −0.113 | +225 | +213 | +215 | +216 | +213 | 4.63×10¹⁷ |
| 900 | 10²¹ | +0.001 | +125 | +104 | +101 | +103 | +104 | 1.23×10¹⁸ |

With four different tenths of the k-points left out of the fit, the mean S at 300 K and 10¹⁹ holes per cm³ is +469.6, +469.6, +469.6 and +469.6.

With electrons, BoltzTraP2's sums give the following, with S in μV/K:

| T (K) | Net doping per cm³ | Fermi level into the band (eV) | S xx | S yy | S zz | Mean S | Mean S in the second model | σ/τ (S/(m s)) |
| --- | --- | --- | --- | --- | --- | --- | --- | --- |
| 300 | 10¹⁷ | −0.141 | −688 | −684 | −684 | −684 | −637 | 4.03×10¹⁵ |
| 300 | 3×10¹⁷ | −0.113 | −594 | −589 | −589 | −589 | −543 | 1.21×10¹⁶ |
| 300 | 10¹⁸ | −0.081 | −490 | −486 | −486 | −486 | −440 | 4.03×10¹⁶ |
| 300 | 3×10¹⁸ | −0.052 | −396 | −392 | −392 | −392 | −346 | 1.21×10¹⁷ |
| 300 | 10¹⁹ | −0.018 | −294 | −290 | −290 | −290 | −247 | 4.03×10¹⁷ |
| 300 | 3×10¹⁹ | +0.018 | −205 | −201 | −201 | −201 | −162 | 1.21×10¹⁸ |
| 300 | 10²⁰ | +0.075 | −118 | −115 | −114 | −115 | −84 | 3.99×10¹⁸ |
| 300 | 3×10²⁰ | +0.168 | −59 | −59 | −56 | −60 | −33 | 1.15×10¹⁹ |
| 300 | 10²¹ | +0.358 | −9 | −27 | −4 | −22 | −23 | 3.14×10¹⁹ |
| 600 | 10¹⁷ | −0.336 | −771 | −771 | −765 | −770 | −724 | 3.92×10¹⁵ |
| 600 | 3×10¹⁷ | −0.279 | −676 | −676 | −671 | −675 | −629 | 1.18×10¹⁶ |
| 600 | 10¹⁸ | −0.217 | −572 | −573 | −567 | −572 | −526 | 3.92×10¹⁶ |
| 600 | 3×10¹⁸ | −0.159 | −478 | −478 | −473 | −477 | −431 | 1.17×10¹⁷ |
| 600 | 10¹⁹ | −0.095 | −375 | −375 | −369 | −374 | −329 | 3.91×10¹⁷ |
| 600 | 3×10¹⁹ | −0.033 | −282 | −283 | −276 | −282 | −237 | 1.17×10¹⁸ |
| 600 | 10²⁰ | +0.048 | −183 | −186 | −178 | −185 | −144 | 3.85×10¹⁸ |
| 600 | 3×10²⁰ | +0.154 | −102 | −111 | −97 | −109 | −74 | 1.10×10¹⁹ |
| 600 | 10²¹ | +0.357 | −18 | −51 | −11 | −43 | −49 | 3.07×10¹⁹ |
| 900 | 10¹⁷ | −0.552 | −811 | −822 | −805 | −818 | −775 | 3.74×10¹⁵ |
| 900 | 3×10¹⁷ | −0.467 | −717 | −727 | −711 | −724 | −681 | 1.12×10¹⁶ |
| 900 | 10¹⁸ | −0.373 | −613 | −624 | −607 | −620 | −577 | 3.73×10¹⁶ |
| 900 | 3×10¹⁸ | −0.288 | −518 | −529 | −512 | −526 | −482 | 1.12×10¹⁷ |
| 900 | 10¹⁹ | −0.193 | −415 | −426 | −409 | −422 | −379 | 3.73×10¹⁷ |
| 900 | 3×10¹⁹ | −0.103 | −321 | −332 | −315 | −329 | −287 | 1.11×10¹⁸ |
| 900 | 10²⁰ | +0.005 | −219 | −233 | −213 | −229 | −190 | 3.66×10¹⁸ |
| 900 | 3×10²⁰ | +0.131 | −129 | −149 | −122 | −143 | −113 | 1.05×10¹⁹ |
| 900 | 10²¹ | +0.355 | −30 | −69 | −23 | −62 | −70 | 2.99×10¹⁹ |

With four different tenths of the k-points left out of the fit, the mean S at 300 K and 10¹⁹ electrons per cm³ is −289.4, −289.7, −289.7 and −289.9.

### Limits

The error bar on a Seebeck coefficient from the bands alone is its largest change when a tenth of the k-points is left out of the fit. That covers the sampling alone, and not the functional or the model. Spin–orbit coupling is left out of S29, though heavy elements make up much of a band edge in the run that relaxed the cell, so that side's mass is uncertain. No power factor is given for holes. The holes' conductivity mass is over 3 electron masses, so they would go only about an atomic spacing between collisions, and band transport doesn't describe them. No power factor is given for electrons. It would need the static permittivity and the elastic constants of this cell from DFT. The holes are so heavy that they may hop, and the Seebeck coefficient of a band then doesn't apply. The bands are taken as rigid, and as they are at 0 K. Whether the crystal can be doped so far, or survives these temperatures, isn't decided here.
